# Simulated properties of KLuBr4, polymorph S1

The nominal charges in KLuBr4 are K +1, Lu +3 and Br -1. A structure search gave the polymorphs and their orderings their names. “The learned potential” is the interatomic potential of that search. Our DFT code, like VASP, is a plane-wave DFT code. These logs supplement a report on the compound, whose other calculations supply the inputs that aren't derived here.

S1, an ordered state, as relaxed in r²SCAN+rVV10 with no U, in fractional coordinates:
P-1; a 6.733, b 12.898, c 14.340, α 78.5, β 83.3, γ 81.7
K 2i 0.966 0.541 0.669
K 2i 0.225 0.138 0.993
K 2i 0.616 0.193 0.335
Lu 2i 0.257 0.555 0.922
Lu 2i 0.678 0.113 0.747
Lu 2i 0.184 0.222 0.590
Br 2i 0.452 0.359 0.012
Br 2i 0.778 0.123 0.919
Br 2i 0.810 0.308 0.656
Br 2i 0.967 0.432 0.900
Br 2i 0.052 0.740 0.848
Br 2i 0.446 0.543 0.748
Br 2i 0.526 0.931 0.819
Br 2i 0.312 0.237 0.767
Br 2i 0.050 0.027 0.680
Br 2i 0.900 0.798 0.583
Br 2i 0.291 0.415 0.522
Br 2i 0.557 0.103 0.567
K has 7 Br at 3.25–3.73 Å; Lu has 6 Br at 2.65–2.84 Å.
By those neighbours, the K polyhedra share corners and edges with one another and form sheets; the Lu polyhedra share edges with one another and form chains. All the bonds between cations and anions together form a three-dimensional network.

A calculation below may use another cell or other axes, or relax the structure again.

## Charges and bonding of KLuBr4 in polymorph S1

It is one ordered structure, in space group P-1.

Bader's analysis divides space at the surfaces across which the electron density has no gradient, so that each nucleus has a basin. The basins were found in the density of all electrons, rebuilt from the projector-augmented waves, with the weights of Yu and Trinkle in critic2. The smooth valence density was then added up in them, since a grid can't resolve the cusps at the nuclei.

The cell has 36 atoms, and these vectors in Å, which fix the axes x, y and z and all fractional coordinates: a₁ = (6.7333, 0.0034, 0.0033); a₂ = (1.8660, 12.7626, -0.0048); a₃ = (1.6639, 2.6466, 13.9951). The density is that of r²SCAN+rVV10 in VASP at 600 eV, on a 4×2×2 mesh of k-points, and is tabulated on a grid of 120×216×240 points.

```
       N       E                     dE             d eps       ncg     rms          rms(c)
DAV:   1    -0.660151890491E+03   -0.66015E+03   -0.68211E+00  7140   0.124E+01    0.188E+00
DAV:   2    -0.660190292568E+03   -0.38402E-01   -0.93348E-01  9105   0.561E+00    0.202E+00
DAV:   3    -0.660197792915E+03   -0.75003E-02   -0.11160E-01  8835   0.115E+00    0.158E+00
DAV:   4    -0.660199147933E+03   -0.13550E-02   -0.38879E-02  8700   0.106E+00    0.287E-01
DAV:   5    -0.660201873174E+03   -0.27252E-02   -0.19676E-02  8505   0.101E+00    0.168E-01
DAV:   6    -0.660202380275E+03   -0.50710E-03   -0.47414E-03  7185   0.287E-01    0.832E-02
DAV:   7    -0.660202588511E+03   -0.20824E-03   -0.12754E-03  8430   0.287E-01    0.354E-02
DAV:   8    -0.660202697860E+03   -0.10935E-03   -0.47577E-04  7710   0.153E-01    0.215E-02
DAV:   9    -0.660202781828E+03   -0.83968E-04   -0.37459E-04  7335   0.514E-02    0.110E-02
DAV:  10    -0.660202821613E+03   -0.39786E-04   -0.31127E-05  4710   0.277E-02    0.710E-03
DAV:  11    -0.660202842290E+03   -0.20677E-04   -0.14675E-05  4005   0.227E-02    0.464E-03
DAV:  12    -0.660202842826E+03   -0.53612E-06   -0.52429E-06  3870   0.116E-02
   1 F= -.66020284E+03 E0= -.66020284E+03  d E =-.981403E-46
```

This is critic2's table, with the atoms in order of atomic number. Volumes are in bohr³, each of 0.14818 Å³. The last column has the valence electrons in each basin, and the columns cp, ncp and mult, which label the sites, aren't used. Nor are Pop and Lap, the sums of the whole density and its Laplacian, which the cusps spoil.

```
* Integrated atomic properties
# Integrable properties 1 to 4
# Id   cp   ncp   Name  Z   mult     Volume            Pop             Lap          electrons
  1    1    1      K    19  --   1.54663527E+02  1.80377135E+01  1.24786576E-01  8.13729254E+00
  2    2    2      K    19  --   1.51888477E+02  1.85524450E+01  9.29445812E-01  8.13715064E+00
  3    3    2      K    19  --   1.51888477E+02  1.85524450E+01  9.29445812E-01  8.13715064E+00
  4    4    1      K    19  --   1.54663527E+02  1.80377135E+01  1.24786576E-01  8.13729254E+00
  5    5    3      K    19  --   1.55965332E+02  1.80490613E+01 -1.24753642E-01  8.13378162E+00
  6    6    3      K    19  --   1.55965332E+02  1.80490613E+01 -1.24753642E-01  8.13378162E+00
  7    7    4      Br   35  --   2.60749140E+02  3.46616849E+01 -8.70331422E-01  7.70893523E+00
  8    8    5      Br   35  --   3.00049549E+02  3.43086929E+01 -1.27200735E+00  7.73696558E+00
  9    9    6      Br   35  --   2.60518398E+02  3.45085796E+01 -1.04238662E-01  7.70842251E+00
  10   10   7      Br   35  --   2.57482028E+02  4.06368099E+01  3.14777178E-01  7.72442115E+00
  11   11   8      Br   35  --   2.85710393E+02  3.46994409E+01  7.04955346E-01  7.72775982E+00
  12   12   9      Br   35  --   3.02420959E+02  3.42640241E+01  1.42505962E-01  7.73685983E+00
  13   13   10     Br   35  --   2.85925244E+02  3.47389163E+01 -4.07561277E-01  7.72853775E+00
  14   14   11     Br   35  --   2.52216622E+02  3.45909861E+01  1.41236026E-01  7.71953933E+00
  15   15   6      Br   35  --   2.60518398E+02  3.45085796E+01 -1.04238662E-01  7.70842251E+00
  16   16   9      Br   35  --   3.02420959E+02  3.42640241E+01  1.42505961E-01  7.73685983E+00
  17   17   7      Br   35  --   2.57482028E+02  4.06368099E+01  3.14777178E-01  7.72442115E+00
  18   18   5      Br   35  --   3.00049549E+02  3.43086929E+01 -1.27200735E+00  7.73696558E+00
  19   19   10     Br   35  --   2.85925244E+02  3.47389163E+01 -4.07561278E-01  7.72853775E+00
  20   20   11     Br   35  --   2.52216622E+02  3.45909861E+01  1.41236026E-01  7.71953933E+00
  21   21   8      Br   35  --   2.85710393E+02  3.46994409E+01  7.04955347E-01  7.72775982E+00
  22   22   4      Br   35  --   2.60749140E+02  3.46616849E+01 -8.70331422E-01  7.70893523E+00
  23   23   12     Br   35  --   2.57843865E+02  3.80226628E+01 -1.77651706E-01  7.70990065E+00
  24   24   13     Br   35  --   3.01209112E+02  3.59968570E+01  1.94997743E+00  7.74103705E+00
  25   25   12     Br   35  --   2.57843865E+02  3.80226628E+01 -1.77651706E-01  7.70990065E+00
  26   26   13     Br   35  --   3.01209112E+02  3.59968570E+01  1.94997743E+00  7.74103705E+00
  27   27   14     Br   35  --   2.85008836E+02  3.47466888E+01  9.37800425E-02  7.71836110E+00
  28   28   15     Br   35  --   2.58230821E+02  3.83855365E+01  1.68047102E-01  7.72465205E+00
  29   29   14     Br   35  --   2.85008836E+02  3.47466888E+01  9.37800425E-02  7.71836110E+00
  30   30   15     Br   35  --   2.58230821E+02  3.83855365E+01  1.68047102E-01  7.72465205E+00
  31   31   16     Lu   71  --   9.61813715E+01  6.93688044E+01  8.56949727E-01  2.29672086E+01
  32   32   17     Lu   71  --   9.59177934E+01  6.55810230E+01 -7.19751205E-01  2.29667928E+01
  33   33   17     Lu   71  --   9.59177934E+01  6.55810230E+01 -7.19751205E-01  2.29667928E+01
  34   34   16     Lu   71  --   9.61813715E+01  6.93688044E+01  8.56949727E-01  2.29672086E+01
  35   35   18     Lu   71  --   9.58008978E+01  6.84632578E+01 -1.75016594E+00  2.29723821E+01
  36   36   18     Lu   71  --   9.58008978E+01  6.84632578E+01 -1.75016594E+00  2.29723821E+01
------------------------------------------------------------------------------------------------
  Sum                            8.11556473E+03  1.37522637E+03 -2.97737390E-11  3.72000000E+02
```

critic2 took 8.4 s, reading the grids included, with 16 threads (AMD EPYC).

The basins hold 372.000 of the cell's 372 valence electrons, and fill 1202.60 of its 1202.60 Å³. An atom's charge is the valence count that the calculation gives it, less the electrons N in its basin. Its radius is that of a sphere of the basin's volume.

| Site | Atoms | Fractional position | Valence | N | Charge (e) | Volume (Å³) | Radius (Å) |
| --- | --- | --- | --- | --- | --- | --- | --- |
| K1 | 2 | 0.966 0.541 0.669 | 9 | 8.137 | +0.863 | 22.92 | 1.76 |
| K2 | 2 | 0.225 0.138 0.993 | 9 | 8.137 | +0.863 | 22.51 | 1.75 |
| K3 | 2 | 0.616 0.193 0.335 | 9 | 8.134 | +0.866 | 23.11 | 1.77 |
| Lu1 | 2 | 0.257 0.555 0.922 | 25 | 22.967 | +2.033 | 14.25 | 1.50 |
| Lu2 | 2 | 0.678 0.113 0.747 | 25 | 22.967 | +2.033 | 14.21 | 1.50 |
| Lu3 | 2 | 0.184 0.222 0.590 | 25 | 22.972 | +2.028 | 14.20 | 1.50 |
| Br1 | 2 | 0.452 0.359 0.012 | 7 | 7.709 | -0.709 | 38.64 | 2.10 |
| Br2 | 2 | 0.778 0.123 0.919 | 7 | 7.737 | -0.737 | 44.46 | 2.20 |
| Br3 | 2 | 0.810 0.308 0.656 | 7 | 7.708 | -0.708 | 38.60 | 2.10 |
| Br4 | 2 | 0.967 0.432 0.900 | 7 | 7.724 | -0.724 | 38.15 | 2.09 |
| Br5 | 2 | 0.052 0.740 0.848 | 7 | 7.728 | -0.728 | 42.34 | 2.16 |
| Br6 | 2 | 0.446 0.543 0.748 | 7 | 7.737 | -0.737 | 44.81 | 2.20 |
| Br7 | 2 | 0.526 0.931 0.819 | 7 | 7.729 | -0.729 | 42.37 | 2.16 |
| Br8 | 2 | 0.312 0.237 0.767 | 7 | 7.720 | -0.720 | 37.37 | 2.07 |
| Br9 | 2 | 0.050 0.027 0.680 | 7 | 7.710 | -0.710 | 38.21 | 2.09 |
| Br10 | 2 | 0.900 0.798 0.583 | 7 | 7.741 | -0.741 | 44.63 | 2.20 |
| Br11 | 2 | 0.291 0.414 0.522 | 7 | 7.718 | -0.718 | 42.23 | 2.16 |
| Br12 | 2 | 0.557 0.103 0.567 | 7 | 7.725 | -0.725 | 38.27 | 2.09 |

For an error bar the charges were found again in r²SCAN with lighter settings: 500 eV, a 2×1×1 mesh, a grid of 96×180×200 points and no rVV10.

```
* Integrated atomic properties
# Integrable properties 1 to 4
# Id   cp   ncp   Name  Z   mult     Volume            Pop             Lap          electrons
  1    1    1      K    19  --   1.54834135E+02  1.82599351E+01 -9.84936193E-01  8.13535267E+00
  2    2    2      K    19  --   1.52037784E+02  1.75672899E+01  4.84974843E-02  8.13535609E+00
  3    3    2      K    19  --   1.52037784E+02  1.75672899E+01  4.84974843E-02  8.13535609E+00
  4    4    1      K    19  --   1.54834135E+02  1.82599351E+01 -9.84936193E-01  8.13535267E+00
  5    5    3      K    19  --   1.56128698E+02  1.87248404E+01  1.32435655E-01  8.13187428E+00
  6    6    3      K    19  --   1.56128698E+02  1.87248404E+01  1.32435655E-01  8.13187428E+00
  7    7    4      Br   35  --   2.60572452E+02  3.42311193E+01 -1.56129820E-01  7.70844395E+00
  8    8    5      Br   35  --   3.00011442E+02  3.56626626E+01  1.13742949E+00  7.73729968E+00
  9    9    6      Br   35  --   2.60307267E+02  3.44032177E+01  8.14001598E-01  7.70777703E+00
  10   10   7      Br   35  --   2.57386087E+02  3.47858894E+01  3.20751012E-01  7.72424965E+00
  11   11   8      Br   35  --   2.85748737E+02  3.58680653E+01  4.64258229E-01  7.72830785E+00
  12   12   9      Br   35  --   3.02315718E+02  3.46614513E+01 -1.72868836E-01  7.73733180E+00
  13   13   10     Br   35  --   2.85964990E+02  3.41654429E+01 -3.94105699E-01  7.72899700E+00
  14   14   11     Br   35  --   2.52113809E+02  3.43298485E+01 -2.76852518E+00  7.71914741E+00
  15   15   6      Br   35  --   2.60307267E+02  3.44032177E+01  8.14001599E-01  7.70777703E+00
  16   16   9      Br   35  --   3.02315718E+02  3.46614513E+01 -1.72868836E-01  7.73733180E+00
  17   17   7      Br   35  --   2.57386087E+02  3.47858894E+01  3.20751012E-01  7.72424965E+00
  18   18   5      Br   35  --   3.00011442E+02  3.56626626E+01  1.13742949E+00  7.73729968E+00
  19   19   10     Br   35  --   2.85964990E+02  3.41654429E+01 -3.94105699E-01  7.72899700E+00
  20   20   11     Br   35  --   2.52113809E+02  3.43298485E+01 -2.76852518E+00  7.71914741E+00
  21   21   8      Br   35  --   2.85748737E+02  3.58680653E+01  4.64258229E-01  7.72830785E+00
  22   22   4      Br   35  --   2.60572452E+02  3.42311193E+01 -1.56129820E-01  7.70844395E+00
  23   23   12     Br   35  --   2.57611417E+02  4.19054730E+01 -1.14007132E-01  7.70933061E+00
  24   24   13     Br   35  --   3.01193539E+02  3.41350776E+01  3.87818920E+00  7.74151115E+00
  25   25   12     Br   35  --   2.57611417E+02  4.19054730E+01 -1.14007131E-01  7.70933061E+00
  26   26   13     Br   35  --   3.01193539E+02  3.41350776E+01  3.87818920E+00  7.74151115E+00
  27   27   14     Br   35  --   2.85043373E+02  3.44724476E+01  3.36778619E-01  7.71869577E+00
  28   28   15     Br   35  --   2.58096962E+02  3.41143025E+01 -7.59575342E-02  7.72430769E+00
  29   29   14     Br   35  --   2.85043373E+02  3.44724476E+01  3.36778618E-01  7.71869577E+00
  30   30   15     Br   35  --   2.58096962E+02  3.41143025E+01 -7.59575342E-02  7.72430769E+00
  31   31   16     Lu   71  --   9.63514121E+01  6.57024068E+01 -3.08598011E-01  2.29688995E+01
  32   32   17     Lu   71  --   9.60719870E+01  6.49422918E+01 -1.11609891E+00  2.29687144E+01
  33   33   17     Lu   71  --   9.60719870E+01  6.49422918E+01 -1.11609891E+00  2.29687144E+01
  34   34   16     Lu   71  --   9.63514121E+01  6.57024068E+01 -3.08598011E-01  2.29688995E+01
  35   35   18     Lu   71  --   9.59925567E+01  7.15061362E+01 -1.04111397E+00  2.29744023E+01
  36   36   18     Lu   71  --   9.59925567E+01  7.15061362E+01 -1.04111397E+00  2.29744023E+01
------------------------------------------------------------------------------------------------
  Sum                            8.11556473E+03  1.35887580E+03  1.60316205E-13  3.71999998E+02
```

critic2 took 7.9 s, reading the grids included, with 16 threads (Intel(R) Xeon(R) Processor).

Then they were found with those settings in the hybrid HSE06.

```
       N       E                     dE             d eps       ncg     rms          rms(c)
DAV:   1    -0.177865232064E+03   -0.17787E+03   -0.53109E+00  1380   0.363E+01    0.328E+00
DAV:   2    -0.178058326253E+03   -0.19309E+00   -0.18770E+00  1320   0.392E+00    0.280E+00
DAV:   3    -0.178047522439E+03    0.10804E-01   -0.99887E-02  1800   0.127E+00    0.200E+00
DAV:   4    -0.178036793532E+03    0.10729E-01   -0.14224E-02  1500   0.542E-01    0.144E+00
DAV:   5    -0.178031679517E+03    0.51140E-02   -0.42257E-03  1080   0.287E-01    0.105E+00
DAV:   6    -0.178029147644E+03    0.25319E-02   -0.22057E-03   960   0.170E-01    0.767E-01
DAV:   7    -0.178027864907E+03    0.12827E-02   -0.10786E-03   930   0.140E-01    0.565E-01
DAV:   8    -0.178027213685E+03    0.65122E-03   -0.70650E-04   690   0.134E-01    0.416E-01
DAV:   9    -0.178026896656E+03    0.31703E-03   -0.63375E-04   660   0.131E-01    0.306E-01
DAV:  10    -0.178026790590E+03    0.10607E-03   -0.87450E-04   720   0.124E-01    0.220E-01
DAV:  11    -0.178026758066E+03    0.32523E-04   -0.45253E-04   660   0.109E-01    0.161E-01
DAV:  12    -0.178026761911E+03   -0.38443E-05   -0.38171E-04   750   0.101E-01    0.115E-01
DAV:  13    -0.178026781854E+03   -0.19943E-04   -0.31945E-04   750   0.903E-02    0.828E-02
DAV:  14    -0.178026806355E+03   -0.24501E-04   -0.25874E-04   660   0.816E-02
   1 F= -.17802681E+03 E0= -.17802681E+03  d E =-.162445E-13
```

```
* Integrated atomic properties
# Integrable properties 1 to 4
# Id   cp   ncp   Name  Z   mult     Volume            Pop             Lap          electrons
  1    1    1      K    19  --   1.55080054E+02  1.82611744E+01 -9.69701687E-01  8.13635664E+00
  2    2    2      K    19  --   1.52248594E+02  1.75683912E+01  2.35929095E-02  8.13633303E+00
  3    3    2      K    19  --   1.52248569E+02  1.75683881E+01  2.36276389E-02  8.13633441E+00
  4    4    1      K    19  --   1.55080067E+02  1.82611778E+01 -9.69681241E-01  8.13635654E+00
  5    5    3      K    19  --   1.56430229E+02  1.87261414E+01  1.05571862E-01  8.13294666E+00
  6    6    3      K    19  --   1.56430226E+02  1.87261495E+01  1.05576638E-01  8.13294602E+00
  7    7    4      Br   35  --   2.60660915E+02  3.42361344E+01 -1.49162797E-01  7.71359759E+00
  8    8    5      Br   35  --   3.00058420E+02  3.56679582E+01  1.12307210E+00  7.74246740E+00
  9    9    6      Br   35  --   2.60424782E+02  3.44081122E+01  7.91681421E-01  7.71295607E+00
  10   10   7      Br   35  --   2.57433878E+02  3.47899801E+01  3.29298227E-01  7.72851688E+00
  11   11   8      Br   35  --   2.85861740E+02  3.58737510E+01  4.18677162E-01  7.73356715E+00
  12   12   9      Br   35  --   3.02353688E+02  3.46667570E+01 -1.35705627E-01  7.74238608E+00
  13   13   10     Br   35  --   2.86027445E+02  3.41708790E+01 -3.84937846E-01  7.73411669E+00
  14   14   11     Br   35  --   2.52131254E+02  3.43339317E+01 -2.71030972E+00  7.72352098E+00
  15   15   6      Br   35  --   2.60424685E+02  3.44081116E+01  7.91684399E-01  7.71295390E+00
  16   16   9      Br   35  --   3.02353740E+02  3.46667562E+01 -1.35709431E-01  7.74238589E+00
  17   17   7      Br   35  --   2.57433884E+02  3.47899840E+01  3.29252374E-01  7.72851694E+00
  18   18   5      Br   35  --   3.00058482E+02  3.56679570E+01  1.12272904E+00  7.74246632E+00
  19   19   10     Br   35  --   2.86027400E+02  3.41708808E+01 -3.84971194E-01  7.73411556E+00
  20   20   11     Br   35  --   2.52131217E+02  3.43339304E+01 -2.71025025E+00  7.72351845E+00
  21   21   8      Br   35  --   2.85861842E+02  3.58737529E+01  4.18680666E-01  7.73357235E+00
  22   22   4      Br   35  --   2.60660861E+02  3.42361339E+01 -1.49240436E-01  7.71359804E+00
  23   23   12     Br   35  --   2.57696371E+02  4.19102340E+01 -1.17776640E-01  7.71434433E+00
  24   24   13     Br   35  --   3.01187639E+02  3.41400559E+01  3.73029976E+00  7.74636490E+00
  25   25   12     Br   35  --   2.57696240E+02  4.19102314E+01 -1.17773900E-01  7.71434355E+00
  26   26   13     Br   35  --   3.01187677E+02  3.41400561E+01  3.73028620E+00  7.74636391E+00
  27   27   14     Br   35  --   2.85125540E+02  3.44784304E+01  3.59514779E-01  7.72444790E+00
  28   28   15     Br   35  --   2.58111117E+02  3.41182695E+01 -2.79992460E-02  7.72859796E+00
  29   29   14     Br   35  --   2.85125327E+02  3.44784279E+01  3.59493709E-01  7.72444449E+00
  30   30   15     Br   35  --   2.58111132E+02  3.41182655E+01 -2.80211753E-02  7.72859640E+00
  31   31   16     Lu   71  --   9.58690992E+01  6.56820572E+01 -2.83332224E-01  2.29482194E+01
  32   32   17     Lu   71  --   9.55759397E+01  6.49217634E+01 -1.16303021E+00  2.29478016E+01
  33   33   17     Lu   71  --   9.55760318E+01  6.49217883E+01 -1.16300457E+00  2.29478040E+01
  34   34   16     Lu   71  --   9.58682105E+01  6.56819900E+01 -2.83305261E-01  2.29482049E+01
  35   35   18     Lu   71  --   9.55061009E+01  7.14851279E+01 -9.39525859E-01  2.29534629E+01
  36   36   18     Lu   71  --   9.55063361E+01  7.14851643E+01 -9.39599578E-01  2.29534719E+01
------------------------------------------------------------------------------------------------
  Sum                            8.11556473E+03  1.35887829E+03  7.97162336E-12  3.71999998E+02
```

The error bar is the root of the sum of the squares of the two changes in each element's mean. It covers the settings and the choice between these two functionals, and not the choice of how to divide space.

| Element | First run (e) | Lighter settings (e) | HSE06 (e) | ± |
| --- | --- | --- | --- | --- |
| K | +0.864 | +0.866 | +0.865 | 0.002 |
| Lu | +2.031 | +2.029 | +2.050 | 0.021 |
| Br | -0.724 | -0.724 | -0.729 | 0.005 |

Hirshfeld's rule divides space otherwise. It shares the density at each point among the atoms in proportion to their free, neutral densities, and usually gives smaller charges. Here it was applied to the smooth valence density of the first run.

```
* Integrated atomic properties
# Integrable properties 1 to 4
# Id   cp   ncp   Name  Z   mult     Volume            Pop             Lap          electrons
  1    1    1      K    19  --   2.71892132E+02  1.87019649E+01  1.53464535E+00  8.78740566E+00
  2    2    2      K    19  --   2.67792945E+02  1.92248084E+01  1.55990350E+00  8.79460010E+00
  3    3    2      K    19  --   2.67792945E+02  1.92248084E+01  1.55990350E+00  8.79460010E+00
  4    4    1      K    19  --   2.71892132E+02  1.87019649E+01  1.53464535E+00  8.78740566E+00
  5    5    3      K    19  --   2.77388865E+02  1.87120017E+01  1.54482755E+00  8.78229568E+00
  6    6    3      K    19  --   2.77388865E+02  1.87120017E+01  1.54482755E+00  8.78229568E+00
  7    7    4      Br   35  --   2.04388700E+02  3.40565383E+01 -1.10804685E+00  7.12797656E+00
  8    8    5      Br   35  --   2.24769923E+02  3.37496068E+01 -1.05323464E+00  7.19750312E+00
  9    9    6      Br   35  --   2.05199679E+02  3.39042894E+01 -1.09935478E+00  7.12835626E+00
  10   10   7      Br   35  --   2.02430073E+02  4.00210453E+01 -1.16712672E+00  7.13191831E+00
  11   11   8      Br   35  --   2.19892162E+02  3.41572276E+01 -1.01506159E+00  7.20539622E+00
  12   12   9      Br   35  --   2.26207253E+02  3.37075922E+01 -1.04636405E+00  7.19958064E+00
  13   13   10     Br   35  --   2.19785933E+02  3.41967821E+01 -1.01392760E+00  7.20630434E+00
  14   14   11     Br   35  --   1.99585412E+02  3.39833938E+01 -1.12028784E+00  7.13577858E+00
  15   15   6      Br   35  --   2.05199679E+02  3.39042894E+01 -1.09935478E+00  7.12835626E+00
  16   16   9      Br   35  --   2.26207253E+02  3.37075922E+01 -1.04636405E+00  7.19958064E+00
  17   17   7      Br   35  --   2.02430073E+02  4.00210453E+01 -1.16712672E+00  7.13191831E+00
  18   18   5      Br   35  --   2.24769923E+02  3.37496068E+01 -1.05323464E+00  7.19750312E+00
  19   19   10     Br   35  --   2.19785933E+02  3.41967821E+01 -1.01392760E+00  7.20630434E+00
  20   20   11     Br   35  --   1.99585412E+02  3.39833938E+01 -1.12028784E+00  7.13577858E+00
  21   21   8      Br   35  --   2.19892162E+02  3.41572276E+01 -1.01506159E+00  7.20539622E+00
  22   22   4      Br   35  --   2.04388700E+02  3.40565383E+01 -1.10804685E+00  7.12797656E+00
  23   23   12     Br   35  --   2.02876701E+02  3.74188203E+01 -1.12143911E+00  7.13051315E+00
  24   24   13     Br   35  --   2.24319226E+02  3.54372720E+01 -1.05854603E+00  7.20073994E+00
  25   25   12     Br   35  --   2.02876701E+02  3.74188203E+01 -1.12143911E+00  7.13051315E+00
  26   26   13     Br   35  --   2.24319226E+02  3.54372720E+01 -1.05854603E+00  7.20073994E+00
  27   27   14     Br   35  --   2.21853604E+02  3.42148107E+01 -9.72791406E-01  7.20625603E+00
  28   28   15     Br   35  --   2.01611021E+02  3.77701692E+01 -1.15683158E+00  7.13286556E+00
  29   29   14     Br   35  --   2.21853604E+02  3.42148107E+01 -9.72791406E-01  7.20625603E+00
  30   30   15     Br   35  --   2.01611021E+02  3.77701692E+01 -1.15683158E+00  7.13286556E+00
  31   31   16     Lu   71  --   2.29232302E+02  7.10165177E+01  2.76874303E+00  2.45429137E+01
  32   32   17     Lu   71  --   2.30461148E+02  6.72274019E+01  2.77397295E+00  2.45403159E+01
  33   33   17     Lu   71  --   2.30461148E+02  6.72274019E+01  2.77397295E+00  2.45403159E+01
  34   34   16     Lu   71  --   2.29232302E+02  7.10165177E+01  2.76874303E+00  2.45429137E+01
  35   35   18     Lu   71  --   2.28095285E+02  7.01129425E+01  2.75091979E+00  2.45492805E+01
  36   36   18     Lu   71  --   2.28095285E+02  7.01129425E+01  2.75091979E+00  2.45492805E+01
------------------------------------------------------------------------------------------------
  Sum                            8.11556473E+03  1.37522637E+03  1.16867227E-09  3.72000000E+02
```

critic2 took 17.4 s, reading the grids included, with 16 threads (AMD EPYC).

| Element | Valence | Mean N | Hirshfeld charge (e) | Bader charge (e) |
| --- | --- | --- | --- | --- |
| K | 9 | 8.788 | +0.212 | +0.864 |
| Lu | 25 | 24.544 | +0.456 | +2.031 |
| Br | 7 | 7.167 | -0.167 | -0.724 |

The nominal charges are oxidation states that were assumed with the composition, and not calculated, so they need not be this structure's. Against them the mean Bader charges are K +0.86 for +1 (86%), Lu +2.03 for +3 (68%) and Br -0.72 for -1 (72%).

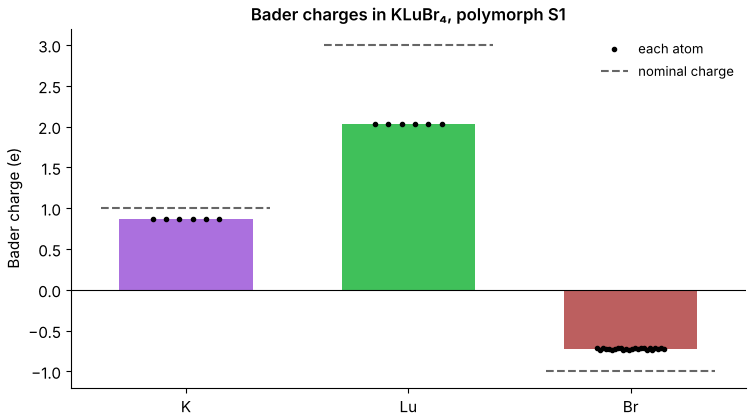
The Bader charge of each atom (dots) and each element's mean (bars), with the assumed nominal charges (dashed).

Neighbours are pairs with no third atom in the sphere that they span, and within 1.2 times either atom's nearest distance, with each distance scaled by the two covalent radii. A contact with under a fifth of the density of the densest one between the same elements is left out, as is one whose line dips twice. Along each pair's straight line the density of all electrons was interpolated, and its least value found. That lies close to the bond critical point of an unbent bond. It is low where closed shells touch, and higher where electrons are shared. Its place divides the distance into two radii.

| Pair | Distance (Å) | In the cell | Least density (e/Å³) | First radius (Å) | Second radius (Å) |
| --- | --- | --- | --- | --- | --- |
| Lu3–Br11 | 2.649 | 2 | 0.380 | 1.25 | 1.40 |
| Lu1–Br5 | 2.663 | 2 | 0.368 | 1.25 | 1.41 |
| Lu2–Br7 | 2.665 | 2 | 0.365 | 1.23 | 1.44 |
| Lu2–Br2 | 2.671 | 2 | 0.359 | 1.26 | 1.42 |
| Lu1–Br6 | 2.680 | 2 | 0.355 | 1.23 | 1.45 |
| Lu3–Br10 | 2.680 | 2 | 0.354 | 1.23 | 1.45 |
| Lu2–Br9 | 2.730 | 2 | 0.313 | 1.28 | 1.45 |
| Lu1–Br1 | 2.733 | 2 | 0.312 | 1.26 | 1.48 |
| Lu3–Br3 | 2.739 | 2 | 0.312 | 1.26 | 1.48 |
| Lu2–Br8 | 2.756 | 2 | 0.300 | 1.27 | 1.49 |
| Lu3–Br12 | 2.769 | 2 | 0.292 | 1.27 | 1.50 |
| Lu1–Br4 | 2.774 | 2 | 0.289 | 1.28 | 1.50 |
| Lu1–Br1 | 2.808 | 2 | 0.270 | 1.29 | 1.52 |
| Lu3–Br9 | 2.811 | 2 | 0.268 | 1.29 | 1.52 |
| Lu2–Br3 | 2.812 | 2 | 0.266 | 1.29 | 1.52 |
| Lu2–Br12 | 2.829 | 2 | 0.255 | 1.30 | 1.53 |
| Lu3–Br8 | 2.831 | 2 | 0.253 | 1.30 | 1.53 |
| Lu1–Br4 | 2.838 | 2 | 0.251 | 1.31 | 1.53 |
| K2–Br8 | 3.249 | 2 | 0.075 | 1.49 | 1.75 |
| K2–Br7 | 3.251 | 2 | 0.078 | 1.50 | 1.76 |
| K3–Br7 | 3.261 | 2 | 0.075 | 1.50 | 1.76 |
| K2–Br5 | 3.273 | 2 | 0.073 | 1.51 | 1.77 |
| K1–Br10 | 3.288 | 2 | 0.074 | 1.48 | 1.81 |
| K3–Br12 | 3.299 | 2 | 0.067 | 1.52 | 1.78 |
| K3–Br5 | 3.304 | 2 | 0.070 | 1.49 | 1.82 |
| K1–Br4 | 3.320 | 2 | 0.065 | 1.53 | 1.79 |
| K1–Br11 | 3.322 | 2 | 0.069 | 1.49 | 1.83 |
| K1–Br11 | 3.342 | 2 | 0.065 | 1.50 | 1.84 |
| K2–Br2 | 3.353 | 2 | 0.061 | 1.54 | 1.81 |
| K3–Br6 | 3.354 | 2 | 0.065 | 1.51 | 1.84 |
| K2–Br2 | 3.359 | 2 | 0.064 | 1.51 | 1.85 |
| K1–Br3 | 3.366 | 2 | 0.057 | 1.55 | 1.82 |
| K3–Br9 | 3.381 | 2 | 0.054 | 1.56 | 1.83 |
| K2–Br1 | 3.490 | 2 | 0.043 | 1.61 | 1.88 |
| K3–Br10 | 3.533 | 2 | 0.045 | 1.59 | 1.94 |
| K1–Br6 | 3.551 | 2 | 0.040 | 1.60 | 1.95 |
| K1–Br6 | 3.553 | 2 | 0.043 | 1.60 | 1.95 |
| K3–Br10 | 3.616 | 2 | 0.035 | 1.63 | 1.99 |
| K2–Br2 | 3.733 | 2 | 0.030 | 1.68 | 2.05 |

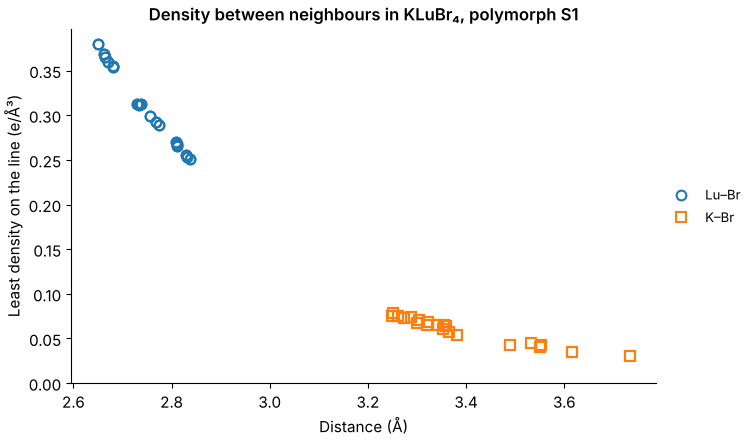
The least electron density on the straight line between each pair of neighbours, against their distance.

This is the density in e/Å³ along the densest contact of each pair of elements, against the share of the way from the first atom to the second.

| Share | Lu–Br, 2.65 Å | K–Br, 3.25 Å |
| --- | --- | --- |
| 0.15 | 28.7 | 3.94 |
| 0.20 | 9.21 | 2.34 |
| 0.25 | 4.11 | 1.11 |
| 0.30 | 1.9 | 0.484 |
| 0.35 | 0.91 | 0.211 |
| 0.40 | 0.513 | 0.106 |
| 0.45 | 0.387 | 0.0783 |
| 0.50 | 0.399 | 0.092 |
| 0.55 | 0.491 | 0.141 |
| 0.60 | 0.657 | 0.236 |
| 0.65 | 0.904 | 0.402 |
| 0.70 | 1.25 | 0.683 |
| 0.75 | 1.84 | 1.12 |
| 0.80 | 3.93 | 1.92 |
| 0.85 | 16 | 5.81 |

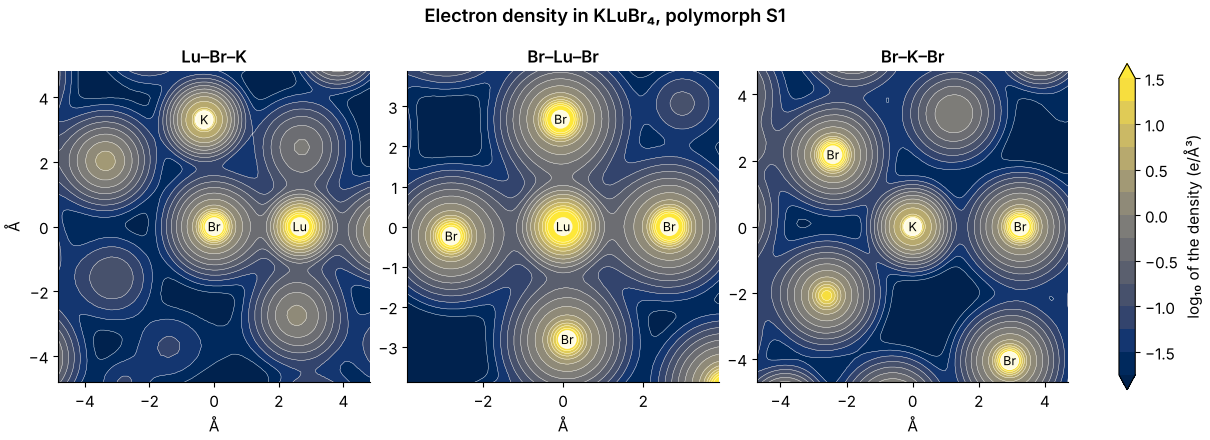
The density of all electrons in planes through Lu–Br–K, Br–Lu–Br and Br–K–Br, with contours a quarter of a decade apart. Atoms within 0.35 Å of a plane are labelled.

The electron localisation function, ELF, is near 1 where electrons pair, 0.5 in a uniform gas, and near 0 between closed shells. It was found from the smooth valence orbitals on a grid of 40×80×90 points, so it is only qualitative near a nucleus, and means nothing inside the cores. These are its values along the same lines.

| Share | Lu–Br | K–Br |
| --- | --- | --- |
| 0.25 | 0.65 | 0.85 |
| 0.30 | 0.54 | 0.73 |
| 0.35 | 0.35 | 0.35 |
| 0.40 | 0.20 | 0.06 |
| 0.45 | 0.19 | 0.03 |
| 0.50 | 0.38 | 0.12 |
| 0.55 | 0.66 | 0.49 |
| 0.60 | 0.81 | 0.77 |
| 0.65 | 0.85 | 0.85 |
| 0.70 | 0.86 | 0.89 |
| 0.75 | 0.83 | 0.89 |

| Pair | Mean ELF where the density is least |
| --- | --- |
| Lu–Br | 0.18 |
| K–Br | 0.03 |

Its maxima above 0.6 that lie over 0.45 Å from every nucleus mark bonding pairs, lone pairs, or the closed outer shell of an anion or a cation. One this close to a heavy atom can lie inside its core. In a void with almost no density the function is unreliable. Those over 0.5 Å beyond the nearest atom's covalent radius aren't listed. This is the highest beside each site.

| Nearest site | ELF | Fractional position | Distance (Å) | Next nearest | Its distance (Å) |
| --- | --- | --- | --- | --- | --- |
| Br8 | 0.91 | 0.325 0.300 0.767 | 0.82 | Lu2 | 3.16 |
| Br12 | 0.90 | 0.550 0.038 0.567 | 0.85 | Br12 | 3.09 |
| Br3 | 0.90 | 0.750 0.338 0.611 | 0.80 | Lu3 | 3.09 |
| Br4 | 0.90 | 0.000 0.638 0.100 | 0.89 | Br8 | 3.15 |
| Br1 | 0.90 | 0.525 0.688 0.022 | 0.83 | K2 | 2.95 |
| Br9 | 0.90 | 0.075 0.975 0.656 | 0.81 | K3 | 2.77 |
| Br6 | 0.90 | 0.500 0.512 0.267 | 0.82 | Br3 | 3.17 |
| Br11 | 0.90 | 0.600 0.575 0.467 | 0.81 | Br11 | 3.08 |
| Br10 | 0.90 | 0.050 0.150 0.411 | 0.81 | Br9 | 3.04 |
| Br2 | 0.90 | 0.175 0.825 0.067 | 0.85 | K2 | 2.87 |
| Br5 | 0.90 | 0.025 0.225 0.111 | 0.88 | K2 | 2.39 |
| Br7 | 0.90 | 0.500 0.100 0.222 | 0.82 | K3 | 2.44 |
| K2 | 0.88 | 0.825 0.888 0.967 | 0.69 | Br5 | 2.95 |
| K3 | 0.88 | 0.400 0.788 0.711 | 0.67 | Br7 | 2.90 |
| K1 | 0.88 | 0.000 0.450 0.378 | 0.68 | Br11 | 2.88 |
| Lu1 | 0.70 | 0.700 0.412 0.078 | 0.55 | Br1 | 2.26 |
| Lu2 | 0.70 | 0.250 0.912 0.244 | 0.56 | Br9 | 2.29 |
| Lu3 | 0.70 | 0.125 0.250 0.578 | 0.52 | Br3 | 2.37 |

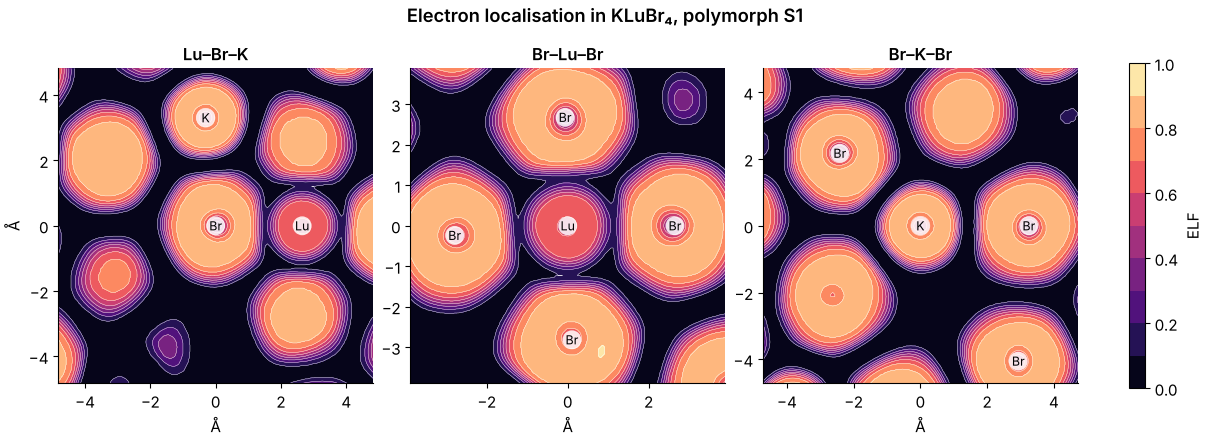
The electron localisation function of the valence electrons in planes through Lu–Br–K, Br–Lu–Br and Br–K–Br. Atoms within 0.35 Å of a plane are labelled, and values inside their cores mean nothing. Any specks or ragged edges where the density is low are numerical noise.

VASP averages an electron's electrostatic energy in the smooth density over a small sphere round each nucleus. Between atoms of one element, a lower energy tends to bind the core electrons more tightly. It isn't a core level, which also feels exchange and correlation, and the true shape of the atom's own shells inside its sphere. So calculated core levels can split by more or less. These are VASP's values in eV, with the atoms in order of atomic number.

```
 average (electrostatic) potential at core
       1 -85.2245       2 -85.1783       3 -85.1783       4 -85.2245       5 -85.2740
       6 -85.2740       7 -69.4248       8 -68.9140       9 -69.4113      10 -69.4910
      11 -68.8076      12 -68.8996      13 -68.8061      14 -69.4355      15 -69.4113
      16 -68.8996      17 -69.4910      18 -68.9140      19 -68.8061      20 -69.4355
      21 -68.8076      22 -69.4248      23 -69.4153      24 -68.9097      25 -69.4153
      26 -68.9097      27 -68.7058      28 -69.4972      29 -68.7058      30 -69.4972
      31 -42.6995      32 -42.6843      33 -42.6843      34 -42.6995      35 -42.6269
      36 -42.6269
```

| Site | Energy at the core (eV) | Below the element's mean (eV) | Madelung potential of the Bader charges (V) | Of the nominal charges (V) |
| --- | --- | --- | --- | --- |
| K1 | -85.225 | 0.00 | -6.69 | -8.42 |
| K2 | -85.178 | -0.05 | -6.97 | -8.75 |
| K3 | -85.274 | +0.05 | -6.93 | -8.69 |
| Lu1 | -42.700 | +0.03 | -13.79 | -19.83 |
| Lu2 | -42.684 | +0.01 | -13.95 | -20.04 |
| Lu3 | -42.627 | -0.04 | -13.75 | -19.86 |
| Br1 | -69.425 | +0.28 | +7.02 | +10.30 |
| Br2 | -68.914 | -0.23 | +5.96 | +8.04 |
| Br3 | -69.411 | +0.27 | +6.91 | +10.11 |
| Br4 | -69.491 | +0.35 | +7.33 | +10.55 |
| Br5 | -68.808 | -0.34 | +5.70 | +7.71 |
| Br6 | -68.900 | -0.24 | +5.85 | +7.87 |
| Br7 | -68.806 | -0.34 | +5.73 | +7.75 |
| Br8 | -69.436 | +0.29 | +7.23 | +10.49 |
| Br9 | -69.415 | +0.27 | +6.94 | +10.18 |
| Br10 | -68.910 | -0.23 | +5.99 | +8.04 |
| Br11 | -68.706 | -0.44 | +5.31 | +7.25 |
| Br12 | -69.497 | +0.35 | +7.28 | +10.52 |

The Madelung potentials are Ewald sums over point charges at the other nuclei. A higher one binds electrons more tightly, but it leaves out the atom's own charge and the shapes of its neighbours, so it need not follow small shifts. Their energy, E = ½ Σ qV, is -4.39 eV per atom with the Bader charges and -8.72 with the nominal ones.

## Thermal expansion and heat capacity of polymorph S1

The phonons here are calculated in the learned interatomic potential that was used for the structure search.

A harmonic crystal doesn't expand. A real one does because its frequencies change with strain, so that straining it can lower the phonons' free energy at the cost of some elastic energy. Two routes are taken. The first expands to first order about the static structure, which gives every direction. The second finds the least of the free energy over several volumes, which also gives the bulk modulus against temperature, but it keeps the static shape of the cell at each volume. Neither includes the change of frequency that the phonons' own amplitudes bring.

### Polymorph S1

The structure (P-1, 36 atoms) was taken from DFT and relaxed again in the learned potential, since phonons need a structure at rest in the forces that are used. Its volume went from 33.406 to 33.407 Å³ per atom, a change of 0.0%, and the furthest that an atom moved within the cell was 0.050 Å. The conventional cell is then a = 6.720, b = 12.952 and c = 14.313 Å, with α = 78.3°, β = 83.4° and γ = 81.8°.

The force constants come from moving each of the 36 atoms of the primitive cell by ±0.02 Å along three axes, in a supercell of 180 atoms whose shortest repeat is 18.4 Å. On a mesh of 12×6×6 wave vectors, which avoids Γ, the frequencies reach 6.26 THz and average 3.00 THz. As interpolated, the lowest is imaginary, at 0.43i THz, and the 0.35% of the modes that are imaginary or under 0.1 THz are left out of every sum.

The softest interpolated modes were calculated again in supercells that hold their wave vectors, which are given in the conventional cell's reciprocal axes.

| q | Atoms in the supercell | Lowest mode as interpolated (THz) | Calculated directly (THz) |
| --- | --- | --- | --- |
| (0, 0, 1/2) | 72 | 0.43i | 0.29 |

The mesh's modes are spread as follows, per atom of the crystal. Each mode is divided among the elements by their shares of its kinetic energy.

| Frequency (THz) | All | K | Br | Lu |
| --- | --- | --- | --- | --- |
| 0.00 to 0.21 | 0.0057 | 0.0004 | 0.0033 | 0.0019 |
| 0.21 to 0.42 | 0.0221 | 0.0017 | 0.0133 | 0.0071 |
| 0.42 to 0.63 | 0.0711 | 0.0062 | 0.0459 | 0.0190 |
| 0.63 to 0.83 | 0.1058 | 0.0070 | 0.0713 | 0.0275 |
| 0.83 to 1.04 | 0.1021 | 0.0079 | 0.0676 | 0.0266 |
| 1.04 to 1.25 | 0.1078 | 0.0104 | 0.0814 | 0.0160 |
| 1.25 to 1.46 | 0.1398 | 0.0135 | 0.1122 | 0.0141 |
| 1.46 to 1.67 | 0.1983 | 0.0207 | 0.1459 | 0.0317 |
| 1.67 to 1.88 | 0.1879 | 0.0252 | 0.1347 | 0.0280 |
| 1.88 to 2.09 | 0.1411 | 0.0179 | 0.0992 | 0.0239 |
| 2.09 to 2.29 | 0.1422 | 0.0285 | 0.0886 | 0.0252 |
| 2.29 to 2.50 | 0.1638 | 0.0324 | 0.1054 | 0.0260 |
| 2.50 to 2.71 | 0.1206 | 0.0299 | 0.0701 | 0.0206 |
| 2.71 to 2.92 | 0.1178 | 0.0468 | 0.0559 | 0.0150 |
| 2.92 to 3.13 | 0.0608 | 0.0351 | 0.0219 | 0.0039 |
| 3.13 to 3.34 | 0.0862 | 0.0547 | 0.0287 | 0.0027 |
| 3.34 to 3.55 | 0.0675 | 0.0384 | 0.0268 | 0.0023 |
| 3.55 to 3.76 | 0.0940 | 0.0561 | 0.0357 | 0.0021 |
| 3.76 to 3.96 | 0.0712 | 0.0213 | 0.0475 | 0.0024 |
| 3.96 to 4.17 | 0.1838 | 0.0162 | 0.1612 | 0.0065 |
| 4.17 to 4.38 | 0.1339 | 0.0179 | 0.1109 | 0.0051 |
| 4.59 to 4.80 | 0.0532 | 0.0018 | 0.0454 | 0.0061 |
| 4.80 to 5.01 | 0.1026 | 0.0030 | 0.0797 | 0.0199 |
| 5.01 to 5.22 | 0.1416 | 0.0021 | 0.1089 | 0.0306 |
| 5.22 to 5.42 | 0.0829 | 0.0007 | 0.0559 | 0.0263 |
| 5.42 to 5.63 | 0.1046 | 0.0012 | 0.0657 | 0.0376 |
| 5.63 to 5.84 | 0.0751 | 0.0008 | 0.0471 | 0.0272 |
| 5.84 to 6.05 | 0.0730 | 0.0009 | 0.0443 | 0.0278 |
| 6.05 to 6.26 | 0.0336 | 0.0005 | 0.0199 | 0.0132 |

#### Heat capacity and entropy

With x = hν/kT, a mode adds k·x²eˣ/(eˣ − 1)² to the heat capacity, k[x/(eˣ − 1) − ln(1 − e⁻ˣ)] to the entropy, and hν/2 + kT ln(1 − e⁻ˣ) to the free energy. These are averaged over the mesh, and given per atom. The mean square frequency is 11.60 THz², which corresponds to a Debye temperature of (h/k)·√(5⟨ν²⟩/3) = 211 K.

| T (K) | Free energy (meV) | Energy (meV) | Entropy (k) | Cv (k) | Cv (J/(g K)) |
| --- | --- | --- | --- | --- | --- |
| 0 | 18.61 | 18.61 | 0.0000 | 0.0000 | 0.0000 |
| 30 | 18.05 | 19.64 | 0.6132 | 0.9845 | 0.0920 |
| 40 | 17.38 | 20.65 | 0.9473 | 1.3458 | 0.1258 |
| 50 | 16.42 | 21.94 | 1.2811 | 1.6469 | 0.1539 |
| 75 | 12.81 | 26.10 | 2.0568 | 2.1650 | 0.2024 |
| 100 | 7.64 | 31.11 | 2.7232 | 2.4540 | 0.2294 |
| 125 | 1.14 | 36.59 | 3.2903 | 2.6204 | 0.2449 |
| 150 | −6.48 | 42.35 | 3.7777 | 2.7220 | 0.2544 |
| 200 | −24.55 | 54.35 | 4.5780 | 2.8323 | 0.2648 |
| 250 | −45.70 | 66.68 | 5.2164 | 2.8867 | 0.2698 |
| 300 | −69.35 | 79.19 | 5.7457 | 2.9173 | 0.2727 |
| 350 | −95.10 | 91.80 | 6.1969 | 2.9361 | 0.2745 |
| 400 | −122.67 | 104.48 | 6.5899 | 2.9485 | 0.2756 |
| 450 | −151.82 | 117.20 | 6.9377 | 2.9570 | 0.2764 |
| 500 | −182.40 | 129.96 | 7.2495 | 2.9631 | 0.2770 |
| 600 | −247.27 | 155.53 | 7.7906 | 2.9712 | 0.2777 |
| 700 | −316.43 | 181.16 | 8.2489 | 2.9760 | 0.2782 |
| 800 | −389.27 | 206.82 | 8.6466 | 2.9792 | 0.2785 |
| 900 | −465.32 | 232.50 | 8.9976 | 2.9814 | 0.2787 |
| 1000 | −544.23 | 258.20 | 9.3118 | 2.9829 | 0.2788 |

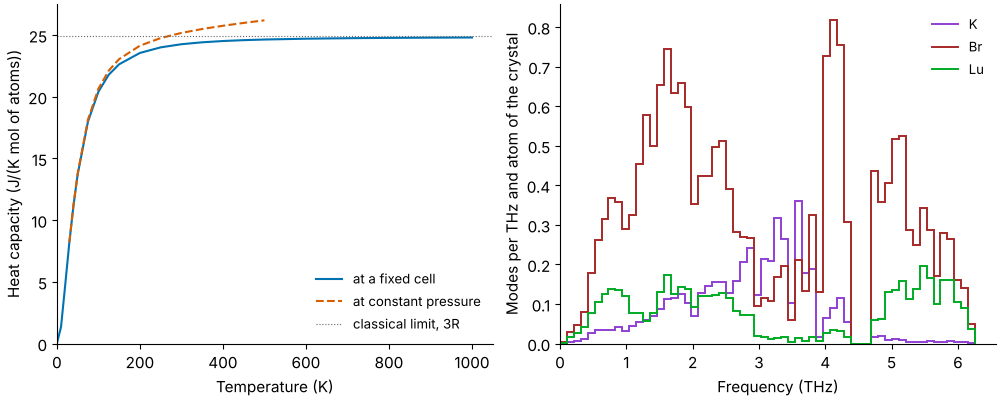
The lattice's heat capacity in S1 (left), and the density of the phonons from which it comes, divided among the elements by their shares of each mode's kinetic energy (right). The curve at constant pressure ends before the strain from warming passes 1.7% in the mean or 3% in one direction.

#### Stiffness

The cell was strained by ±0.6% in each of the six Voigt directions, with shears as engineering strains, and its atoms were relaxed each time. x, y and z are the Cartesian axes in which the conventional cell's unit vectors are a = (1.000, 0.000, 0.000), b = (0.143, 0.990, 0.001), c = (0.115, 0.187, 0.976). Stresses are in GPa, and positive in tension.

| Strain | xx | yy | zz | yz | xz | xy | Energy (meV/atom) | Largest shift (Å) |
| --- | --- | --- | --- | --- | --- | --- | --- | --- |
| +xx | 0.157 | 0.040 | 0.061 | 0.000 | 0.005 | 0.006 | 0.103 | 0.019 |
| −xx | −0.166 | −0.043 | −0.064 | 0.000 | −0.006 | −0.006 | 0.107 | 0.018 |
| +yy | 0.040 | 0.093 | 0.042 | 0.000 | 0.000 | 0.002 | 0.062 | 0.017 |
| −yy | −0.043 | −0.101 | −0.045 | 0.000 | 0.000 | −0.001 | 0.066 | 0.017 |
| +zz | 0.060 | 0.042 | 0.167 | −0.021 | 0.005 | 0.001 | 0.109 | 0.018 |
| −zz | −0.065 | −0.045 | −0.176 | 0.022 | −0.005 | −0.001 | 0.113 | 0.018 |
| +yz | 0.000 | −0.001 | −0.022 | 0.021 | −0.003 | 0.000 | 0.016 | 0.016 |
| −yz | 0.000 | 0.000 | 0.021 | −0.020 | 0.003 | 0.000 | 0.016 | 0.016 |
| +xz | 0.005 | 0.000 | 0.004 | −0.004 | 0.046 | −0.008 | 0.032 | 0.011 |
| −xz | −0.007 | −0.001 | −0.006 | 0.003 | −0.046 | 0.008 | 0.032 | 0.012 |
| +xy | 0.005 | 0.001 | 0.001 | 0.000 | −0.008 | 0.032 | 0.020 | 0.015 |
| −xy | −0.006 | −0.002 | −0.002 | 0.000 | 0.008 | −0.032 | 0.024 | 0.015 |

Each column of the stiffness is the difference between two such stresses over 0.012. So C₁₁ = (0.157 − (−0.166))/0.012 = 27.0 GPa. Making the matrix symmetric and giving it the relaxed structure's symmetry changes no entry by more than 0.1 GPa.

| C (GPa) | xx | yy | zz | yz | xz | xy |
| --- | --- | --- | --- | --- | --- | --- |
| xx | 27.0 | 6.9 | 10.4 | 0.0 | 1.0 | 0.9 |
| yy | 6.9 | 16.1 | 7.3 | −0.1 | 0.0 | 0.3 |
| zz | 10.4 | 7.3 | 28.6 | −3.6 | 0.9 | 0.2 |
| yz | 0.0 | −0.1 | −3.6 | 3.4 | −0.6 | 0.0 |
| xz | 1.0 | 0.0 | 0.9 | −0.6 | 7.7 | −1.3 |
| xy | 0.9 | 0.3 | 0.2 | 0.0 | −1.3 | 5.3 |

Its least eigenvalue is 2.7 GPa, so it resists every strain. Its inverse is the compliance S, and one over the sum of S's upper left nine entries is the static bulk modulus under even pressure, 12.0 GPa.

#### Grüneisen parameters

The force constants were calculated again in each of the twelve strained cells. A mode with eigenvector e and angular frequency ω then has γᵢ = −⟨e|∂D/∂εᵢ|e⟩/(2ω²) = −∂ln ω/∂εᵢ, where D is the dynamical matrix, and its volume parameter is the mean of γ along x, y and z. The optical modes at Γ are these. Modes within 0.005 THz share their mean. No separate long-range electric term is added to the phonons, so the splitting of longitudinal from transverse optical modes is missing at Γ and rough near it.

| Mode | THz | Mostly | γ xx | γ yy | γ zz | γ volume |
| --- | --- | --- | --- | --- | --- | --- |
| 4 | 0.55 | Br 70% | 1.23 | 0.02 | −1.27 | −0.01 |
| 5 | 0.55 | Br 68% | 1.23 | 0.02 | −1.27 | −0.01 |
| 6 | 0.62 | Br 60% | 1.83 | 1.24 | 2.05 | 1.71 |
| 7 | 0.63 | Br 57% | 3.84 | 2.98 | 1.60 | 2.81 |
| 8 | 0.74 | Br 66% | 2.34 | 2.22 | 1.49 | 2.02 |
| 9 | 0.76 | Br 62% | 3.00 | 3.51 | 1.61 | 2.71 |
| 10 | 0.90 | Br 70% | 1.18 | 2.31 | 1.74 | 1.74 |
| 11 | 0.93 | Br 70% | 1.83 | 1.61 | 2.65 | 2.03 |
| 12 | 0.96 | Br 66% | 1.71 | 1.44 | 1.17 | 1.44 |
| 13 | 1.11 | Br 80% | 2.54 | 2.27 | 0.77 | 1.86 |
| 14 | 1.12 | Br 82% | 2.54 | 2.27 | 0.77 | 1.86 |
| 15 | 1.14 | Br 87% | 0.87 | 0.31 | 0.69 | 0.62 |
| 16 | 1.19 | Br 75% | 2.41 | 2.24 | 1.23 | 1.96 |
| 17 | 1.28 | Br 87% | 1.10 | 1.43 | −0.01 | 0.84 |
| 18 | 1.29 | Br 81% | 2.67 | 1.69 | 0.19 | 1.52 |
| 19 | 1.35 | Br 86% | 3.40 | 1.42 | 1.51 | 2.11 |
| 20 | 1.39 | Br 81% | 2.48 | 1.32 | 1.43 | 1.75 |
| 21 | 1.45 | Br 83% | 3.00 | 1.65 | 1.57 | 2.07 |
| 22 | 1.46 | Br 77% | 5.05 | 1.14 | 2.23 | 2.81 |
| 23 | 1.55 | Br 63% | 1.59 | 0.95 | 0.63 | 1.06 |
| 24 | 1.59 | Br 75% | 2.08 | 0.72 | 1.16 | 1.32 |
| 25 | 1.59 | Br 75% | 2.08 | 0.72 | 1.16 | 1.32 |
| 26 | 1.63 | Br 67% | 1.73 | 1.08 | 1.11 | 1.31 |
| 27 | 1.67 | Br 64% | 1.31 | 1.00 | 0.81 | 1.04 |
| 28 | 1.69 | Br 76% | 1.81 | 1.61 | 1.08 | 1.50 |
| 29 | 1.72 | Br 71% | 2.07 | 1.43 | 1.80 | 1.77 |
| 30 | 1.73 | Br 70% | 1.38 | 1.90 | 1.04 | 1.44 |
| 31 | 1.77 | Br 78% | 1.59 | 1.17 | 1.11 | 1.29 |
| 32 | 1.82 | Br 67% | 0.98 | 0.94 | 0.83 | 0.92 |
| 33 | 1.84 | Br 67% | 1.76 | 1.45 | 0.65 | 1.29 |
| 34 | 1.87 | Br 68% | 1.94 | 1.07 | 0.80 | 1.27 |
| 35 | 1.88 | Br 62% | 1.11 | 1.10 | 0.97 | 1.06 |
| 36 | 1.97 | Br 75% | 1.68 | 0.95 | 1.61 | 1.41 |
| 37 | 1.99 | Br 67% | 0.80 | 0.76 | 0.81 | 0.79 |
| 38 | 2.03 | Br 65% | 1.46 | 0.94 | 1.32 | 1.24 |
| 39 | 2.10 | Br 78% | 1.70 | 0.83 | 0.96 | 1.16 |
| 40 | 2.12 | Br 80% | 1.46 | 1.05 | 0.89 | 1.13 |
| 41 | 2.13 | Br 77% | 1.38 | 0.96 | 1.03 | 1.12 |
| 42 | 2.17 | Br 65% | 1.16 | 0.83 | 0.96 | 0.98 |
| 43 | 2.19 | Br 62% | 0.82 | 0.74 | 1.21 | 0.92 |
| 44 | 2.20 | Br 70% | 1.38 | 0.89 | 0.93 | 1.07 |
| 45 | 2.26 | Br 48% | 2.04 | 0.90 | 1.85 | 1.60 |
| 46 | 2.27 | Br 53% | 2.35 | 0.66 | 1.22 | 1.41 |
| 47 | 2.43 | Br 45% | 1.86 | 1.16 | 1.00 | 1.34 |
| 48 | 2.43 | Br 60% | 1.86 | 1.16 | 1.00 | 1.34 |
| 49 | 2.47 | Br 74% | 1.98 | 1.03 | 1.54 | 1.51 |
| 50 | 2.48 | Br 80% | 1.59 | 0.98 | 0.93 | 1.17 |
| 51 | 2.59 | Br 56% | 1.23 | 0.73 | 1.22 | 1.06 |
| 52 | 2.62 | Br 58% | 0.63 | 0.70 | 1.29 | 0.88 |
| 53 | 2.64 | Br 46% | 1.22 | 0.69 | 1.64 | 1.19 |
| 54 | 2.65 | Br 46% | 0.54 | 0.52 | 1.17 | 0.74 |
| 55 | 2.71 | Br 72% | 0.91 | 1.09 | 1.53 | 1.18 |
| 56 | 2.73 | Br 42% | 1.07 | 1.07 | 1.11 | 1.08 |
| 57 | 2.78 | K 44% | 2.05 | 1.88 | 2.82 | 2.25 |
| 58 | 2.82 | Br 51% | 0.74 | 1.66 | 1.11 | 1.17 |
| 59 | 2.85 | K 39% | 1.48 | 1.78 | 1.49 | 1.58 |
| 60 | 2.89 | Br 47% | 1.03 | 1.44 | 1.28 | 1.25 |
| 61 | 2.96 | K 64% | 0.50 | 1.14 | 2.16 | 1.27 |
| 62 | 3.16 | K 66% | 0.81 | 1.18 | 1.97 | 1.32 |
| 63 | 3.26 | K 71% | 1.06 | 0.61 | 1.82 | 1.16 |
| 64 | 3.29 | K 73% | 0.83 | 0.96 | 1.36 | 1.05 |
| 65 | 3.38 | Br 58% | 0.90 | 0.42 | 2.03 | 1.12 |
| 66 | 3.39 | Br 56% | 0.72 | 0.34 | 1.93 | 0.99 |
| 67 | 3.50 | K 60% | 0.71 | 0.05 | 3.04 | 1.27 |
| 68 | 3.54 | K 68% | 0.50 | 0.22 | 3.47 | 1.40 |
| 69 | 3.60 | K 56% | 0.64 | 0.16 | 2.57 | 1.12 |
| 70 | 3.67 | K 61% | 0.28 | 0.30 | 2.29 | 0.96 |
| 71 | 3.81 | Br 75% | 0.77 | 0.53 | 1.70 | 1.00 |
| 72 | 3.81 | Br 70% | 0.77 | 0.53 | 1.70 | 1.00 |
| 73 | 3.91 | Br 81% | 0.40 | 0.22 | 2.03 | 0.88 |
| 74 | 3.96 | Br 90% | 0.58 | 0.37 | 0.83 | 0.59 |
| 75 | 3.97 | Br 84% | 0.59 | 0.48 | 1.31 | 0.79 |
| 76 | 4.00 | Br 85% | 0.57 | 0.51 | 1.28 | 0.79 |
| 77 | 4.08 | Br 91% | 1.07 | 0.41 | 0.78 | 0.75 |
| 78 | 4.09 | Br 86% | 0.44 | 0.62 | 1.21 | 0.76 |
| 79 | 4.10 | Br 84% | 0.44 | 0.62 | 1.21 | 0.76 |
| 80 | 4.15 | Br 69% | 0.75 | 0.39 | 2.30 | 1.15 |
| 81 | 4.16 | Br 88% | 0.94 | 0.54 | 1.37 | 0.95 |
| 82 | 4.20 | Br 81% | 0.72 | 0.37 | 1.59 | 0.89 |
| 83 | 4.25 | Br 89% | 0.97 | 0.69 | 1.77 | 1.14 |
| 84 | 4.30 | Br 70% | 0.89 | 0.43 | 1.86 | 1.06 |
| 85 | 4.71 | Br 88% | 0.59 | 0.31 | 0.51 | 0.47 |
| 86 | 4.78 | Br 85% | 0.48 | 0.39 | 0.71 | 0.53 |
| 87 | 4.79 | Br 89% | 0.51 | 0.51 | 0.69 | 0.57 |
| 88 | 4.89 | Br 68% | 0.82 | 0.23 | 0.48 | 0.51 |
| 89 | 4.92 | Br 68% | 0.91 | 0.35 | 0.54 | 0.60 |
| 90 | 4.97 | Br 67% | 1.07 | 0.50 | 0.46 | 0.68 |
| 91 | 5.01 | Br 84% | 0.81 | 0.31 | 0.30 | 0.47 |
| 92 | 5.07 | Br 84% | 0.75 | 0.31 | 0.43 | 0.49 |
| 93 | 5.08 | Br 83% | 0.76 | 0.34 | 0.41 | 0.50 |
| 94 | 5.19 | Br 72% | 0.90 | 0.24 | 0.39 | 0.51 |
| 95 | 5.23 | Br 83% | 0.93 | 0.28 | 0.29 | 0.50 |
| 96 | 5.26 | Br 75% | 0.98 | 0.33 | 0.31 | 0.54 |
| 97 | 5.38 | Br 66% | 0.33 | 0.22 | 0.78 | 0.45 |
| 98 | 5.41 | Br 65% | 0.46 | 0.40 | 0.61 | 0.49 |
| 99 | 5.44 | Br 65% | 0.54 | 0.44 | 0.57 | 0.52 |
| 100 | 5.45 | Br 67% | 0.45 | 0.46 | 0.75 | 0.55 |
| 101 | 5.55 | Br 63% | 0.45 | 0.22 | 0.29 | 0.32 |
| 102 | 5.65 | Br 60% | 0.39 | 0.27 | 0.35 | 0.34 |
| 103 | 5.69 | Br 58% | 0.36 | 0.29 | 0.40 | 0.35 |
| 104 | 5.85 | Br 67% | 0.39 | 0.31 | 0.31 | 0.34 |
| 105 | 5.90 | Br 62% | 0.37 | 0.48 | 0.44 | 0.43 |
| 106 | 5.90 | Br 64% | 0.37 | 0.48 | 0.44 | 0.43 |
| 107 | 6.00 | Br 56% | 0.48 | 0.28 | 0.24 | 0.33 |
| 108 | 6.15 | Br 58% | 0.54 | 0.50 | 0.32 | 0.45 |

Over the whole mesh, with the branches numbered by frequency at each wave vector:

| Branch | Range (THz) | Mean γ | Its standard deviation | Heat capacity at 300 K (k) | Mostly |
| --- | --- | --- | --- | --- | --- |
| 1 | 0.43i to 0.56 | 2.51 | 5.01 | 0.680 | Br 61% |
| 2 | 0.24i to 0.68 | 3.05 | 3.91 | 0.944 | Br 63% |
| 3 | 0.11 to 0.72 | 2.23 | 2.09 | 0.999 | Br 64% |
| 4 | 0.35 to 0.76 | 1.93 | 0.96 | 0.999 | Br 65% |
| 5 | 0.44 to 0.79 | 1.65 | 0.84 | 0.999 | Br 66% |
| 6 | 0.51 to 0.81 | 1.87 | 0.66 | 0.999 | Br 67% |
| 7 | 0.58 to 0.90 | 1.86 | 0.50 | 0.999 | Br 67% |
| 8 | 0.70 to 0.93 | 2.12 | 0.48 | 0.999 | Br 66% |
| 9 | 0.75 to 0.99 | 2.11 | 0.46 | 0.998 | Br 66% |
| 10 | 0.80 to 1.04 | 1.98 | 0.39 | 0.998 | Br 66% |
| 11 | 0.87 to 1.11 | 1.89 | 0.36 | 0.998 | Br 66% |
| 12 | 0.91 to 1.15 | 1.92 | 0.38 | 0.998 | Br 67% |
| 13 | 1.03 to 1.17 | 1.51 | 0.45 | 0.997 | Br 75% |
| 14 | 1.09 to 1.22 | 1.44 | 0.34 | 0.997 | Br 75% |
| 15 | 1.14 to 1.26 | 1.58 | 0.32 | 0.997 | Br 80% |
| 16 | 1.19 to 1.33 | 1.63 | 0.29 | 0.997 | Br 83% |
| 17 | 1.24 to 1.37 | 1.53 | 0.31 | 0.996 | Br 83% |
| 18 | 1.27 to 1.45 | 1.42 | 0.34 | 0.996 | Br 81% |
| 19 | 1.30 to 1.47 | 1.51 | 0.32 | 0.996 | Br 79% |
| 20 | 1.35 to 1.50 | 1.49 | 0.34 | 0.996 | Br 76% |
| 21 | 1.39 to 1.52 | 1.69 | 0.46 | 0.995 | Br 77% |
| 22 | 1.46 to 1.55 | 1.61 | 0.36 | 0.995 | Br 76% |
| 23 | 1.48 to 1.58 | 1.38 | 0.29 | 0.995 | Br 74% |
| 24 | 1.50 to 1.61 | 1.36 | 0.23 | 0.995 | Br 73% |
| 25 | 1.52 to 1.64 | 1.40 | 0.22 | 0.995 | Br 74% |
| 26 | 1.56 to 1.66 | 1.40 | 0.27 | 0.994 | Br 72% |
| 27 | 1.59 to 1.67 | 1.41 | 0.25 | 0.994 | Br 73% |
| 28 | 1.63 to 1.71 | 1.40 | 0.26 | 0.994 | Br 72% |
| 29 | 1.67 to 1.74 | 1.39 | 0.22 | 0.994 | Br 73% |
| 30 | 1.69 to 1.77 | 1.32 | 0.28 | 0.994 | Br 72% |
| 31 | 1.72 to 1.81 | 1.27 | 0.22 | 0.993 | Br 72% |
| 32 | 1.74 to 1.84 | 1.25 | 0.21 | 0.993 | Br 71% |
| 33 | 1.79 to 1.87 | 1.25 | 0.24 | 0.993 | Br 71% |
| 34 | 1.82 to 1.91 | 1.14 | 0.20 | 0.993 | Br 71% |
| 35 | 1.83 to 1.93 | 1.15 | 0.17 | 0.992 | Br 71% |
| 36 | 1.86 to 1.98 | 1.08 | 0.16 | 0.992 | Br 72% |
| 37 | 1.89 to 2.02 | 1.01 | 0.20 | 0.992 | Br 71% |
| 38 | 1.94 to 2.03 | 1.01 | 0.20 | 0.992 | Br 70% |
| 39 | 1.96 to 2.09 | 1.04 | 0.18 | 0.991 | Br 70% |
| 40 | 2.02 to 2.14 | 1.04 | 0.18 | 0.991 | Br 61% |
| 41 | 2.06 to 2.19 | 1.06 | 0.18 | 0.990 | Br 63% |
| 42 | 2.11 to 2.24 | 1.09 | 0.18 | 0.990 | Br 63% |
| 43 | 2.13 to 2.28 | 1.12 | 0.18 | 0.990 | Br 62% |
| 44 | 2.21 to 2.31 | 1.16 | 0.20 | 0.989 | Br 61% |
| 45 | 2.25 to 2.35 | 1.13 | 0.28 | 0.989 | Br 63% |
| 46 | 2.27 to 2.41 | 1.16 | 0.22 | 0.988 | Br 63% |
| 47 | 2.33 to 2.44 | 1.15 | 0.17 | 0.988 | Br 62% |
| 48 | 2.36 to 2.46 | 1.09 | 0.17 | 0.988 | Br 65% |
| 49 | 2.39 to 2.49 | 1.10 | 0.23 | 0.987 | Br 64% |
| 50 | 2.42 to 2.52 | 1.11 | 0.18 | 0.987 | Br 66% |
| 51 | 2.46 to 2.59 | 1.03 | 0.17 | 0.987 | Br 63% |
| 52 | 2.50 to 2.62 | 1.02 | 0.16 | 0.986 | Br 61% |
| 53 | 2.55 to 2.67 | 1.08 | 0.22 | 0.986 | Br 58% |
| 54 | 2.56 to 2.70 | 1.07 | 0.19 | 0.985 | Br 58% |
| 55 | 2.66 to 2.76 | 1.32 | 0.28 | 0.985 | Br 51% |
| 56 | 2.69 to 2.82 | 1.46 | 0.35 | 0.984 | Br 49% |
| 57 | 2.73 to 2.85 | 1.31 | 0.28 | 0.983 | Br 48% |
| 58 | 2.79 to 2.93 | 1.56 | 0.32 | 0.983 | Br 46% |
| 59 | 2.85 to 3.02 | 1.48 | 0.23 | 0.982 | Br 47% |
| 60 | 2.87 to 3.08 | 1.78 | 0.27 | 0.981 | K 55% |
| 61 | 2.97 to 3.15 | 1.28 | 0.14 | 0.980 | K 61% |
| 62 | 3.08 to 3.21 | 1.25 | 0.08 | 0.979 | K 65% |
| 63 | 3.18 to 3.32 | 1.20 | 0.10 | 0.978 | K 64% |
| 64 | 3.26 to 3.36 | 1.26 | 0.19 | 0.977 | K 63% |
| 65 | 3.30 to 3.39 | 1.25 | 0.17 | 0.976 | K 57% |
| 66 | 3.37 to 3.45 | 1.29 | 0.11 | 0.976 | K 55% |
| 67 | 3.51 to 3.58 | 1.28 | 0.09 | 0.974 | K 62% |
| 68 | 3.53 to 3.61 | 1.34 | 0.09 | 0.973 | K 64% |
| 69 | 3.58 to 3.68 | 1.26 | 0.13 | 0.972 | K 59% |
| 70 | 3.66 to 3.73 | 1.16 | 0.14 | 0.971 | K 55% |
| 71 | 3.78 to 3.83 | 1.11 | 0.12 | 0.970 | Br 61% |
| 72 | 3.81 to 3.86 | 1.15 | 0.13 | 0.969 | Br 61% |
| 73 | 3.91 to 4.06 | 0.80 | 0.06 | 0.967 | Br 86% |
| 74 | 3.94 to 4.07 | 0.64 | 0.08 | 0.966 | Br 91% |
| 75 | 3.97 to 4.08 | 0.70 | 0.08 | 0.966 | Br 89% |
| 76 | 3.99 to 4.10 | 0.71 | 0.10 | 0.966 | Br 88% |
| 77 | 4.05 to 4.11 | 0.75 | 0.06 | 0.965 | Br 89% |
| 78 | 4.07 to 4.16 | 0.78 | 0.09 | 0.965 | Br 87% |
| 79 | 4.10 to 4.19 | 0.81 | 0.11 | 0.964 | Br 83% |
| 80 | 4.14 to 4.21 | 0.90 | 0.12 | 0.964 | Br 81% |
| 81 | 4.16 to 4.25 | 0.88 | 0.11 | 0.963 | Br 84% |
| 82 | 4.19 to 4.30 | 0.88 | 0.11 | 0.963 | Br 84% |
| 83 | 4.22 to 4.32 | 0.92 | 0.12 | 0.962 | Br 89% |
| 84 | 4.28 to 4.35 | 1.01 | 0.16 | 0.961 | Br 78% |
| 85 | 4.70 to 4.80 | 0.45 | 0.02 | 0.954 | Br 85% |
| 86 | 4.76 to 4.84 | 0.49 | 0.04 | 0.952 | Br 83% |
| 87 | 4.77 to 4.87 | 0.51 | 0.04 | 0.952 | Br 84% |
| 88 | 4.87 to 4.94 | 0.47 | 0.04 | 0.950 | Br 78% |
| 89 | 4.92 to 4.99 | 0.54 | 0.02 | 0.949 | Br 75% |
| 90 | 4.96 to 5.07 | 0.54 | 0.04 | 0.948 | Br 74% |
| 91 | 5.00 to 5.10 | 0.53 | 0.03 | 0.947 | Br 77% |
| 92 | 5.05 to 5.12 | 0.51 | 0.03 | 0.947 | Br 80% |
| 93 | 5.08 to 5.17 | 0.53 | 0.03 | 0.946 | Br 79% |
| 94 | 5.12 to 5.22 | 0.53 | 0.02 | 0.945 | Br 76% |
| 95 | 5.16 to 5.26 | 0.53 | 0.03 | 0.944 | Br 73% |
| 96 | 5.21 to 5.31 | 0.56 | 0.02 | 0.943 | Br 71% |
| 97 | 5.28 to 5.42 | 0.45 | 0.03 | 0.941 | Br 64% |
| 98 | 5.33 to 5.46 | 0.45 | 0.03 | 0.940 | Br 64% |
| 99 | 5.42 to 5.51 | 0.45 | 0.05 | 0.939 | Br 63% |
| 100 | 5.45 to 5.58 | 0.46 | 0.04 | 0.938 | Br 63% |
| 101 | 5.50 to 5.66 | 0.44 | 0.05 | 0.936 | Br 62% |
| 102 | 5.53 to 5.72 | 0.41 | 0.05 | 0.935 | Br 63% |
| 103 | 5.63 to 5.82 | 0.38 | 0.04 | 0.933 | Br 63% |
| 104 | 5.68 to 5.88 | 0.37 | 0.04 | 0.931 | Br 63% |
| 105 | 5.79 to 5.93 | 0.37 | 0.03 | 0.930 | Br 62% |
| 106 | 5.88 to 6.01 | 0.38 | 0.03 | 0.928 | Br 61% |
| 107 | 5.94 to 6.12 | 0.39 | 0.02 | 0.926 | Br 59% |
| 108 | 6.04 to 6.26 | 0.45 | 0.02 | 0.924 | Br 60% |

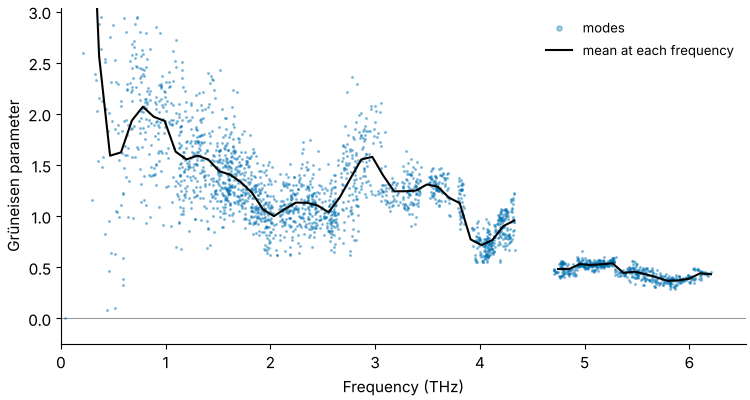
The volume Grüneisen parameters of 2,500 modes of S1 picked at random from the mesh, of which 16 lie outside the plot. A positive one softens as the crystal swells. Modes with a negative one hold 0.2% of the heat capacity at 300 K.

#### Expansion to first order

Warming at a fixed cell builds up a thermal pressure, positive in compression, whose slope with temperature is Σ c·γᵢ/V over the modes, where c is a mode's heat capacity. Letting the cell yield turns that into α = S·Σ c·γ/V. At 300 K, Cv = 2.9173 k per atom and V = 33.407 Å³ per atom, so Cv/V = 1.2057 MPa/K.

| Direction | γ, weighted by heat capacity | Thermal pressure's slope (MPa/K) | α (10⁻⁶/K) |
| --- | --- | --- | --- |
| xx | 1.398 | 1.686 | 42.53 |
| yy | 0.916 | 1.104 | 38.17 |
| zz | 1.140 | 1.375 | 27.30 |
| yz | 0.013 | 0.016 | 34.00 |
| xz | 0.035 | 0.042 | −1.71 |
| xy | 0.021 | 0.025 | −6.04 |

The first three add up to a volume coefficient of 108.0×10⁻⁶/K, and the shears are engineering strains. The tensor's principal values are 14.8, 41.6, 51.5×10⁻⁶/K. Zero-point motion alone swells the static cell by 0.60% in volume. The heat capacity at constant pressure adds T·V·α·C·α, which is 0.1101 k per atom at 300 K.

| T (K) | γ = αBV/Cv | α along a (10⁻⁶/K) | along b | along c | α volume | Volume over the static one (%) | Cp (J/(K mol of atoms)) |
| --- | --- | --- | --- | --- | --- | --- | --- |
| 30 | 1.500 | 26.43 | 21.41 | 4.45 | 50.91 | 0.671 | 8.208 |
| 40 | 1.388 | 30.94 | 25.51 | 10.29 | 64.37 | 0.729 | 11.235 |
| 50 | 1.310 | 33.79 | 28.32 | 15.45 | 74.34 | 0.798 | 13.767 |
| 75 | 1.198 | 37.73 | 32.39 | 23.76 | 89.40 | 1.005 | 18.159 |
| 100 | 1.146 | 39.65 | 34.40 | 27.89 | 96.91 | 1.239 | 20.650 |
| 125 | 1.119 | 40.71 | 35.51 | 30.11 | 101.02 | 1.487 | 22.121 |
| 150 | 1.103 | 41.34 | 36.17 | 31.40 | 103.45 | 1.743 | 23.052 |
| 200 | 1.086 | 42.02 | 36.88 | 32.75 | 106.04 | 2.267 | 24.137 |
| 250 | 1.079 | 42.35 | 37.23 | 33.40 | 107.30 | 2.801 | 24.755 |
| 300 | 1.074 | 42.54 | 37.43 | 33.76 | 108.01 | 3.340 | 25.172 |
| 350 | 1.072 | 42.65 | 37.55 | 33.98 | 108.44 | 3.881 | 25.489 |
| 400 | 1.070 | 42.72 | 37.63 | 34.12 | 108.72 | 4.424 | 25.752 |
| 450 | 1.069 | 42.78 | 37.68 | 34.22 | 108.91 | 4.968 | 25.982 |
| 500 | 1.068 | 42.81 | 37.72 | 34.29 | 109.05 | 5.513 | 26.192 |

Under 30 K the mesh is too coarse for the few modes that count. By 600 K the strain from warming has passed 1.7% in the mean or 3% in one direction, and a theory of first order gives no value.

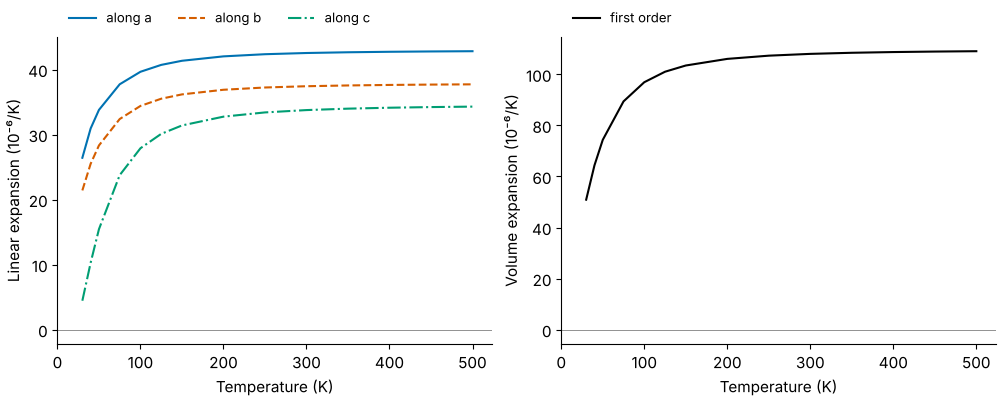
The coefficients of thermal expansion of S1, along the conventional cell's axes to first order (left) and of its volume (right). The first-order curves end before the strain from warming passes 1.7% in the mean or 3% in one direction.

#### The quasi-harmonic approximation over volume

At each of these volumes the cell's shape and the atoms were relaxed in the static potential, and the phonons were calculated again. Energies are in meV per atom, the static one being measured from the static minimum.

| Change (%) | Volume (Å³/atom) | Static energy | Static pressure (GPa) | Lowest mode (THz) | Mean (THz) | Phonons' free energy at 0 K | 300 K | 600 K | 900 K | In the fit |
| --- | --- | --- | --- | --- | --- | --- | --- | --- | --- | --- |
| −3.5 | 32.238 | 1.73 | 0.501 | 0.40i | 3.095 | 19.20 | −66.47 | −241.65 | −456.97 | no |
| −2.0 | 32.739 | 0.54 | 0.266 | 0.42i | 3.051 | 18.93 | −67.73 | −244.10 | −460.59 | no |
| −1.0 | 33.073 | 0.13 | 0.126 | 0.43i | 3.024 | 18.76 | −68.51 | −245.62 | −462.84 | no |
| 0.0 | 33.407 | 0.00 | 0.000 | 0.43i | 3.000 | 18.61 | −69.35 | −247.27 | −465.32 | no |
| 1.0 | 33.741 | 0.12 | −0.113 | 0.44i | 2.975 | 18.46 | −70.07 | −248.64 | −467.32 | no |
| 2.0 | 34.075 | 0.46 | −0.214 | 0.45i | 2.953 | 18.33 | −70.74 | −249.93 | −469.21 | no |
| 3.5 | 34.576 | 1.35 | −0.347 | 0.46i | 2.923 | 18.14 | −71.67 | −251.69 | −471.79 | no |
| 5.0 | 35.077 | 2.61 | −0.456 | 0.46i | 2.894 | 17.96 | −72.80 | −253.91 | −475.08 | no |
| 7.0 | 35.746 | 4.76 | −0.568 | 0.47i | 2.862 | 17.76 | −74.07 | −256.35 | −478.68 | no |
| 9.5 | 36.581 | 7.98 | −0.659 | 0.46i | 2.835 | 17.59 | −75.17 | −258.46 | −481.76 | no |

Modes that are imaginary or under 0.1 THz are left out of the sums, and take their entropy with them. So the fit uses the longest run of volumes round the static one in which a real lowest mode keeps a third of its frequency, the share that is left out changes by under 0.05%, the cell relaxed, and the results lie on smooth curves.

Fewer than five volumes remain, or the least free energy lies outside them even at 0 K, so this route gives no value.

#### Error bars

The first-order calculation was repeated with a supercell of 108 atoms, a mesh of 10×4×4 and strains of ±1.0%. Its lowest mode is 0.16i THz. At 300 K the two runs give the following.

| Run | α along a (10⁻⁶/K) | along b | along c | α volume | γ = αBV/Cv | Static B (GPa) | Cp (J/(K mol of atoms)) | Entropy (J/(K mol of atoms)) |
| --- | --- | --- | --- | --- | --- | --- | --- | --- |
| Main | 42.54 | 37.43 | 33.76 | 108.01 | 1.07 | 11.99 | 25.17 | 47.77 |
| Repeated | 43.98 | 42.29 | 37.68 | 113.97 | 1.13 | 11.98 | 25.35 | 48.08 |

The potential was tested against r²SCAN+rVV10 in a cell of 36 atoms of S1, at rest and with every atom moved at random by about 0.06 Å along each axis, one way and then the opposite way. The part of the forces that changes sign is harmonic, and the part that keeps its sign is anharmonic.

| Part | DFT's rms force (eV/Å) | The potential's over DFT's, by least squares | Rms miss |
| --- | --- | --- | --- |
| Harmonic | 0.3849 | 0.99 | 2% |
| Anharmonic | 0.0855 | 1.00 | 3% |

Scaling each set of constants to match DFT gives a further row. The expansion goes as the cubic constants over the square of the harmonic ones, γ as their plain ratio, B as the harmonic ones, and the entropy as −1.5R times their logarithm.

| Value | Source | Arithmetic | Change |
| --- | --- | --- | --- |
| Volume expansion, first order (10⁻⁶/K) | supercell, mesh and strain | 113.97 − 108.01 | 5.96 |
| Volume expansion, first order (10⁻⁶/K) | the potential against DFT | 108.01 × (0.99²/1.00 − 1) | −2.15 |
| Grüneisen parameter, αBV/Cv | supercell, mesh and strain | 1.13 − 1.07 | 0.06 |
| Grüneisen parameter, αBV/Cv | the potential against DFT | 1.07 × (0.99/1.00 − 1) | −0.01 |
| Cp (J/(K mol of atoms)) | supercell, mesh and strain | 25.35 − 25.17 | 0.18 |
| Cp (J/(K mol of atoms)) | the expansion's bar | 2 × 6.34/108.01 × 0.92, which is Cp − Cv | 0.11 |
| Vibrational entropy (J/(K mol of atoms)) | supercell, mesh and strain | 48.08 − 47.77 | 0.31 |
| Vibrational entropy (J/(K mol of atoms)) | the potential against DFT | 1.5R × ln 0.99 | −0.13 |
| Static bulk modulus (GPa) | supercell, mesh and strain | 11.98 − 11.99 | −0.01 |
| Static bulk modulus (GPa) | the potential against DFT | 11.99 × (1/0.99 − 1) | 0.12 |

A value's bar is the root of the sum of the squares of its changes, and at least one in the last place that is printed.

### The polymorph's values

| At 300 K | Value | Error bar | The bar covers |
| --- | --- | --- | --- |
| Volume expansion, first order (10⁻⁶/K) | 108.0 | ±6.3 | supercell, mesh and strain; the potential against DFT |
| Grüneisen parameter, αBV/Cv | 1.07 | ±0.06 | supercell, mesh and strain; the potential against DFT |
| Cp (J/(K mol of atoms)) | 25.17 | ±0.21 | supercell, mesh and strain; the expansion's bar |
| Vibrational entropy (J/(K mol of atoms)) | 47.77 | ±0.34 | supercell, mesh and strain; the potential against DFT |
| Static bulk modulus (GPa) | 12.0 | ±0.1 | supercell, mesh and strain; the potential against DFT |
| Cp (J/(g K)) | 0.283 | ±0.002 | supercell, mesh and strain; the expansion's bar |
| Debye temperature of the hot limit, from the mean square frequency (K) | 211 | not calculated | nothing |

The linear expansion of S1 at 300 K, to first order and in 10⁻⁶/K, is:

| Run | Along a | Along b | Along c | Least principal value | Middle | Greatest |
| --- | --- | --- | --- | --- | --- | --- |
| Main | 42.5 | 37.4 | 33.8 | 14.8 | 41.6 | 51.5 |
| Repeated with other settings | 44.0 | 42.3 | 37.7 | 8.3 | 44.1 | 61.5 |

As a test, six supercells were drawn from the harmonic phonons' own distribution of displacements, with zero-point motion. This is the rms force that the harmonic constants miss in them, as a share of the whole, at the first of 100, 300 and 600 K where it passes 40%. A large share need not shift an element's mean frequency much.

| T (K) | All atoms of S1 | K | Br | Lu |
| --- | --- | --- | --- | --- |
| 300 | 32% | 50% | 31% | 27% |
| 600 | 53% | 75% | 52% | 38% |

No bar covers anharmonicity beyond the quasi-harmonic level or the functional's error. The test against DFT enters only as overall ratios of the forces in a fixed cell, and strains nothing, so the potential's error can be far over these bars, most of all in the bulk modulus. For S1 the route over volume gave too little to compare with, so the expansion's bar lacks the two theories' difference, which may be its largest part. With the force constants interpolated between the supercell's own wave vectors, S1 has imaginary modes down to 0.43i THz, which are left out of any sum that meets them. At q = (0, 0, 1/2) in the conventional cell's reciprocal axes, interpolation gives 0.43i THz, and a supercell that holds that wave vector gives 0.29 THz. So that mode is an artefact of the interpolation. False softness tends to overstate the atoms' thermal motion, and makes other values that hang on the lowest modes less sure. In S1 53% of the rms force at 600 K isn't harmonic, so its values at that temperature and above are rough. For K in S1 50% of the rms force isn't harmonic at 300 K, so that element's motion is rough from there. No separate long-range electric term is added to the phonons, so the splitting of longitudinal from transverse optical modes is missing at Γ and rough near it. Values above room temperature assume that the phase survives.

## Thermal conductivity of the lattice of polymorph S1

The phonons here are calculated in the learned interatomic potential that was used for the structure search.

Phonons carry heat in two ways. Each mode travels as a particle until it is scattered, which gives κ = Σ c·v·v·τ/V from its heat capacity c, group velocity v and lifetime τ. Where branches lie closer together than their widths, heat also passes between them like a wave. That second part, the coherence, comes from the terms of the Green–Kubo formula that join two different branches at one wave vector, each weighted by a Lorentzian of their difference in frequency with the sum of their widths. It is negligible in simple crystals, but its share grows with temperature, and it can dominate in large or soft cells. Both need the modes' widths, and so the cubic part of the energy.

### Polymorph S1

The structure (36 atoms in the primitive cell) is at rest in the potential, and its harmonic constants come from a supercell of 180 atoms.

#### How anharmonic it is

Six supercells were drawn at each temperature from the harmonic phonons' own distribution of displacements, with zero-point motion and without modes under 0.3 THz. The measure is the rms of the force that the harmonic constants miss, over the rms of the whole force. Perturbation theory is taken here to be rough where that passes 0.4.

| T (K) | All atoms | K | Br | Lu |
| --- | --- | --- | --- | --- |
| 100 | 0.195 | 0.324 | 0.192 | 0.175 |
| 300 | 0.317 | 0.504 | 0.314 | 0.270 |
| 600 | 0.529 | 0.755 | 0.522 | 0.380 |

#### Third-order force constants

Each atom of the primitive cell was moved by ±0.03 Å along each axis, together with each atom within 6.77 Å of it, in a supercell of 108 atoms. That took 53,136 supercells. From the force F on a third atom, Φ = −[F(+,+) − F(+,−) − F(−,+) + F(−,−)]/(4h²), where h is the step. The constants were kept for the 30,312 ordered sets of three atoms, the first in the primitive cell, that all lie within that range of one another. They should not depend on the order of the three, and averaging over the orders changed them by 1.21%. They should also sum to zero over any one atom, since moving the whole crystal costs nothing. The cut-off breaks that rule slightly, and restoring it changed them by 0.83%.

#### Widths

A mode decays into two others, or merges with one, at a rate given by the golden rule, and its width is that rate over 2π. The sum runs over a mesh of 128 wave vectors, of which 68 are distinct, with tetrahedra for the conservation of energy. Natural isotopes add a width that doesn't depend on temperature. Widths here are full widths in THz, and a lifetime is τ = 1/(2π × width). These are the optical modes at Γ. The rule fails for a mode that is wider than its frequency, and overstates the isotopes' width in a flat branch. No separate long-range electric term is added to the phonons, so the splitting of longitudinal from transverse optical modes is missing at Γ and rough near it.

| Mode | THz | Width at 100 K | 300 K | 600 K | From isotopes | Lifetime at 300 K (ps) |
| --- | --- | --- | --- | --- | --- | --- |
| 4 | 0.55 | 0.0215 | 0.0678 | 0.1362 | 0.0000 | 2.35 |
| 5 | 0.55 | 0.0204 | 0.0641 | 0.1288 | 0.0000 | 2.48 |
| 6 | 0.62 | 0.0214 | 0.0672 | 0.1350 | 0.0000 | 2.37 |
| 7 | 0.63 | 0.0189 | 0.0589 | 0.1182 | 0.0000 | 2.70 |
| 8 | 0.74 | 0.0143 | 0.0454 | 0.0913 | 0.0000 | 3.50 |
| 9 | 0.76 | 0.0193 | 0.0608 | 0.1223 | 0.0000 | 2.62 |
| 10 | 0.90 | 0.0200 | 0.0631 | 0.1267 | 0.0000 | 2.52 |
| 11 | 0.93 | 0.0342 | 0.1086 | 0.2185 | 0.0001 | 1.46 |
| 12 | 0.96 | 0.0200 | 0.0631 | 0.1269 | 0.0001 | 2.52 |
| 13 | 1.11 | 0.0349 | 0.1082 | 0.2172 | 0.0001 | 1.47 |
| 14 | 1.12 | 0.0421 | 0.1321 | 0.2653 | 0.0001 | 1.20 |
| 15 | 1.14 | 0.0309 | 0.0967 | 0.1943 | 0.0002 | 1.64 |
| 16 | 1.19 | 0.0339 | 0.1052 | 0.2112 | 0.0001 | 1.51 |
| 17 | 1.28 | 0.0308 | 0.0957 | 0.1920 | 0.0003 | 1.66 |
| 18 | 1.29 | 0.0535 | 0.1663 | 0.3338 | 0.0003 | 0.955 |
| 19 | 1.35 | 0.0537 | 0.1668 | 0.3348 | 0.0003 | 0.953 |
| 20 | 1.39 | 0.0356 | 0.1124 | 0.2258 | 0.0003 | 1.41 |
| 21 | 1.45 | 0.0499 | 0.1566 | 0.3145 | 0.0003 | 1.01 |
| 22 | 1.46 | 0.0771 | 0.2400 | 0.4818 | 0.0002 | 0.663 |
| 23 | 1.55 | 0.0379 | 0.1181 | 0.2372 | 0.0004 | 1.34 |
| 24 | 1.59 | 0.0281 | 0.0895 | 0.1801 | 0.0004 | 1.77 |
| 25 | 1.59 | 0.0383 | 0.1182 | 0.2370 | 0.0004 | 1.34 |
| 26 | 1.63 | 0.0342 | 0.1061 | 0.2130 | 0.0003 | 1.50 |
| 27 | 1.67 | 0.0245 | 0.0793 | 0.1598 | 0.0002 | 2.00 |
| 28 | 1.69 | 0.0385 | 0.1204 | 0.2419 | 0.0005 | 1.32 |
| 29 | 1.72 | 0.0566 | 0.1762 | 0.3537 | 0.0004 | 0.901 |
| 30 | 1.73 | 0.0418 | 0.1310 | 0.2633 | 0.0002 | 1.21 |
| 31 | 1.77 | 0.0448 | 0.1391 | 0.2792 | 0.0009 | 1.14 |
| 32 | 1.82 | 0.0387 | 0.1202 | 0.2413 | 0.0005 | 1.32 |
| 33 | 1.84 | 0.0448 | 0.1386 | 0.2781 | 0.0006 | 1.14 |
| 34 | 1.87 | 0.0653 | 0.2012 | 0.4036 | 0.0005 | 0.789 |
| 35 | 1.88 | 0.0476 | 0.1481 | 0.2973 | 0.0004 | 1.07 |
| 36 | 1.97 | 0.0489 | 0.1511 | 0.3032 | 0.0005 | 1.05 |
| 37 | 1.99 | 0.0471 | 0.1461 | 0.2932 | 0.0005 | 1.09 |
| 38 | 2.03 | 0.0691 | 0.2121 | 0.4252 | 0.0002 | 0.750 |
| 39 | 2.10 | 0.0397 | 0.1221 | 0.2449 | 0.0005 | 1.30 |
| 40 | 2.12 | 0.0406 | 0.1250 | 0.2508 | 0.0006 | 1.27 |
| 41 | 2.13 | 0.0490 | 0.1505 | 0.3017 | 0.0003 | 1.06 |
| 42 | 2.17 | 0.0518 | 0.1586 | 0.3179 | 0.0006 | 1.000 |
| 43 | 2.19 | 0.0594 | 0.1832 | 0.3674 | 0.0004 | 0.867 |
| 44 | 2.20 | 0.0597 | 0.1827 | 0.3662 | 0.0004 | 0.869 |
| 45 | 2.26 | 0.1025 | 0.3114 | 0.6238 | 0.0003 | 0.511 |
| 46 | 2.27 | 0.0933 | 0.2858 | 0.5728 | 0.0007 | 0.556 |
| 47 | 2.43 | 0.0944 | 0.2868 | 0.5745 | 0.0006 | 0.554 |
| 48 | 2.43 | 0.0844 | 0.2561 | 0.5129 | 0.0008 | 0.619 |
| 49 | 2.47 | 0.0622 | 0.1908 | 0.3826 | 0.0009 | 0.830 |
| 50 | 2.48 | 0.0633 | 0.1932 | 0.3872 | 0.0009 | 0.820 |
| 51 | 2.59 | 0.0906 | 0.2750 | 0.5506 | 0.0006 | 0.578 |
| 52 | 2.62 | 0.0599 | 0.1820 | 0.3645 | 0.0006 | 0.872 |
| 53 | 2.64 | 0.0809 | 0.2454 | 0.4915 | 0.0004 | 0.647 |
| 54 | 2.65 | 0.0785 | 0.2388 | 0.4782 | 0.0004 | 0.665 |
| 55 | 2.71 | 0.0778 | 0.2360 | 0.4725 | 0.0009 | 0.672 |
| 56 | 2.73 | 0.0982 | 0.2958 | 0.5920 | 0.0007 | 0.537 |
| 57 | 2.78 | 0.1254 | 0.3828 | 0.7671 | 0.0011 | 0.415 |
| 58 | 2.82 | 0.1134 | 0.3411 | 0.6826 | 0.0013 | 0.465 |
| 59 | 2.85 | 0.1139 | 0.3422 | 0.6847 | 0.0017 | 0.463 |
| 60 | 2.89 | 0.1026 | 0.3082 | 0.6166 | 0.0014 | 0.514 |
| 61 | 2.96 | 0.1154 | 0.3480 | 0.6966 | 0.0005 | 0.457 |
| 62 | 3.16 | 0.1211 | 0.3622 | 0.7244 | 0.0031 | 0.436 |
| 63 | 3.26 | 0.1507 | 0.4470 | 0.8931 | 0.0043 | 0.353 |
| 64 | 3.29 | 0.1359 | 0.4028 | 0.8047 | 0.0064 | 0.389 |
| 65 | 3.38 | 0.1050 | 0.3130 | 0.6257 | 0.0027 | 0.504 |
| 66 | 3.39 | 0.1011 | 0.3017 | 0.6031 | 0.0050 | 0.519 |
| 67 | 3.50 | 0.1345 | 0.3993 | 0.7979 | 0.0000 | 0.399 |
| 68 | 3.54 | 0.1308 | 0.3875 | 0.7741 | 0.0073 | 0.403 |
| 69 | 3.60 | 0.1091 | 0.3221 | 0.6433 | 0.0028 | 0.490 |
| 70 | 3.67 | 0.1215 | 0.3574 | 0.7134 | 0.0026 | 0.442 |
| 71 | 3.81 | 0.0802 | 0.2393 | 0.4784 | 0.0041 | 0.654 |
| 72 | 3.81 | 0.0990 | 0.2929 | 0.5852 | 0.0052 | 0.534 |
| 73 | 3.91 | 0.0733 | 0.2195 | 0.4391 | 0.0000 | 0.725 |
| 74 | 3.96 | 0.0572 | 0.1727 | 0.3457 | 0.0090 | 0.876 |
| 75 | 3.97 | 0.0796 | 0.2389 | 0.4780 | 0.0017 | 0.662 |
| 76 | 4.00 | 0.0780 | 0.2329 | 0.4657 | 0.0049 | 0.669 |
| 77 | 4.08 | 0.0425 | 0.1278 | 0.2558 | 0.0090 | 1.16 |
| 78 | 4.09 | 0.0749 | 0.2227 | 0.4452 | 0.0066 | 0.694 |
| 79 | 4.10 | 0.0877 | 0.2592 | 0.5179 | 0.0051 | 0.602 |
| 80 | 4.15 | 0.1174 | 0.3421 | 0.6823 | 0.0029 | 0.461 |
| 81 | 4.16 | 0.0644 | 0.1913 | 0.3824 | 0.0033 | 0.818 |
| 82 | 4.20 | 0.1027 | 0.3014 | 0.6016 | 0.0088 | 0.513 |
| 83 | 4.25 | 0.0830 | 0.2441 | 0.4874 | 0.0097 | 0.627 |
| 84 | 4.30 | 0.1026 | 0.2974 | 0.5929 | 0.0053 | 0.526 |
| 85 | 4.71 | 0.0554 | 0.1580 | 0.3145 | 0.0200 | 0.894 |
| 86 | 4.78 | 0.0674 | 0.1917 | 0.3814 | 0.0115 | 0.783 |
| 87 | 4.79 | 0.0542 | 0.1547 | 0.3079 | 0.0137 | 0.945 |
| 88 | 4.89 | 0.0336 | 0.0974 | 0.1941 | 0.0024 | 1.59 |
| 89 | 4.92 | 0.0308 | 0.0897 | 0.1790 | 0.0008 | 1.76 |
| 90 | 4.97 | 0.0310 | 0.0904 | 0.1803 | 0.0014 | 1.74 |
| 91 | 5.01 | 0.0330 | 0.0942 | 0.1876 | 0.0058 | 1.59 |
| 92 | 5.07 | 0.0421 | 0.1186 | 0.2357 | 0.0059 | 1.28 |
| 93 | 5.08 | 0.0394 | 0.1116 | 0.2220 | 0.0062 | 1.35 |
| 94 | 5.19 | 0.0372 | 0.1069 | 0.2129 | 0.0056 | 1.41 |
| 95 | 5.23 | 0.0362 | 0.1023 | 0.2035 | 0.0036 | 1.50 |
| 96 | 5.26 | 0.0382 | 0.1084 | 0.2156 | 0.0079 | 1.37 |
| 97 | 5.38 | 0.0321 | 0.0911 | 0.1812 | 0.0036 | 1.68 |
| 98 | 5.41 | 0.0359 | 0.1004 | 0.1994 | 0.0048 | 1.51 |
| 99 | 5.44 | 0.0398 | 0.1116 | 0.2217 | 0.0028 | 1.39 |
| 100 | 5.45 | 0.0369 | 0.1032 | 0.2050 | 0.0042 | 1.48 |
| 101 | 5.55 | 0.0354 | 0.0985 | 0.1956 | 0.0039 | 1.55 |
| 102 | 5.65 | 0.0432 | 0.1201 | 0.2383 | 0.0023 | 1.30 |
| 103 | 5.69 | 0.0425 | 0.1173 | 0.2327 | 0.0009 | 1.35 |
| 104 | 5.85 | 0.0392 | 0.1083 | 0.2148 | 0.0054 | 1.40 |
| 105 | 5.90 | 0.0511 | 0.1399 | 0.2773 | 0.0017 | 1.12 |
| 106 | 5.90 | 0.0432 | 0.1187 | 0.2352 | 0.0032 | 1.31 |
| 107 | 6.00 | 0.0494 | 0.1352 | 0.2679 | 0.0024 | 1.16 |
| 108 | 6.15 | 0.0320 | 0.0870 | 0.1722 | 0.0035 | 1.76 |

Over the whole mesh at 300 K, with the branches numbered by frequency and the means weighted by heat capacity:

| Branch | Mean THz | Heat capacity (kJ/(m³ K)) | Mean speed (km/s) | Mean width (THz) | Particle conductivity (mW/(m K)) |
| --- | --- | --- | --- | --- | --- |
| 1 | 0.38 | 7.7 | 1.368 | 0.0725 | 34.5 |
| 2 | 0.46 | 10.6 | 0.971 | 0.0566 | 21.2 |
| 3 | 0.52 | 11.4 | 0.911 | 0.0606 | 19.2 |
| 4 | 0.59 | 11.5 | 0.630 | 0.0612 | 6.1 |
| 5 | 0.64 | 11.5 | 0.557 | 0.0654 | 5.3 |
| 6 | 0.70 | 11.5 | 0.496 | 0.0711 | 3.6 |
| 7 | 0.76 | 11.5 | 0.451 | 0.0834 | 2.4 |
| 8 | 0.82 | 11.5 | 0.372 | 0.0995 | 1.5 |
| 9 | 0.88 | 11.5 | 0.442 | 0.1008 | 2.1 |
| 10 | 0.93 | 11.5 | 0.383 | 0.1057 | 1.3 |
| 11 | 0.98 | 11.5 | 0.380 | 0.0979 | 1.2 |
| 12 | 1.03 | 11.5 | 0.390 | 0.1016 | 1.4 |
| 13 | 1.11 | 11.4 | 0.291 | 0.1199 | 0.5 |
| 14 | 1.16 | 11.4 | 0.239 | 0.1190 | 0.4 |
| 15 | 1.22 | 11.4 | 0.224 | 0.1301 | 0.3 |
| 16 | 1.27 | 11.4 | 0.214 | 0.1238 | 0.3 |
| 17 | 1.31 | 11.4 | 0.192 | 0.1235 | 0.2 |
| 18 | 1.36 | 11.4 | 0.245 | 0.1241 | 0.4 |
| 19 | 1.39 | 11.4 | 0.230 | 0.1357 | 0.3 |
| 20 | 1.42 | 11.4 | 0.221 | 0.1365 | 0.3 |
| 21 | 1.46 | 11.4 | 0.260 | 0.1457 | 0.4 |
| 22 | 1.50 | 11.4 | 0.207 | 0.1412 | 0.3 |
| 23 | 1.53 | 11.4 | 0.261 | 0.1351 | 0.4 |
| 24 | 1.56 | 11.4 | 0.264 | 0.1185 | 0.5 |
| 25 | 1.59 | 11.4 | 0.232 | 0.1188 | 0.4 |
| 26 | 1.61 | 11.4 | 0.234 | 0.1236 | 0.4 |
| 27 | 1.64 | 11.4 | 0.226 | 0.1270 | 0.3 |
| 28 | 1.67 | 11.4 | 0.207 | 0.1424 | 0.2 |
| 29 | 1.70 | 11.4 | 0.211 | 0.1526 | 0.3 |
| 30 | 1.74 | 11.4 | 0.225 | 0.1519 | 0.3 |
| 31 | 1.77 | 11.4 | 0.243 | 0.1541 | 0.3 |
| 32 | 1.80 | 11.4 | 0.223 | 0.1504 | 0.3 |
| 33 | 1.83 | 11.4 | 0.206 | 0.1584 | 0.2 |
| 34 | 1.86 | 11.4 | 0.235 | 0.1566 | 0.3 |
| 35 | 1.89 | 11.4 | 0.240 | 0.1559 | 0.3 |
| 36 | 1.92 | 11.4 | 0.233 | 0.1456 | 0.3 |
| 37 | 1.95 | 11.4 | 0.267 | 0.1497 | 0.4 |
| 38 | 1.99 | 11.4 | 0.249 | 0.1465 | 0.3 |
| 39 | 2.02 | 11.4 | 0.268 | 0.1603 | 0.3 |
| 40 | 2.10 | 11.4 | 0.203 | 0.1783 | 0.2 |
| 41 | 2.14 | 11.4 | 0.268 | 0.1740 | 0.4 |
| 42 | 2.18 | 11.4 | 0.298 | 0.1804 | 0.4 |
| 43 | 2.22 | 11.4 | 0.341 | 0.1930 | 0.5 |
| 44 | 2.26 | 11.4 | 0.234 | 0.2218 | 0.2 |
| 45 | 2.30 | 11.4 | 0.207 | 0.2126 | 0.2 |
| 46 | 2.33 | 11.3 | 0.265 | 0.2184 | 0.3 |
| 47 | 2.38 | 11.3 | 0.231 | 0.2296 | 0.2 |
| 48 | 2.40 | 11.3 | 0.179 | 0.2091 | 0.1 |
| 49 | 2.43 | 11.3 | 0.193 | 0.2034 | 0.1 |
| 50 | 2.47 | 11.3 | 0.229 | 0.2158 | 0.2 |
| 51 | 2.51 | 11.3 | 0.257 | 0.2044 | 0.2 |
| 52 | 2.56 | 11.3 | 0.256 | 0.2044 | 0.3 |
| 53 | 2.60 | 11.3 | 0.271 | 0.2421 | 0.3 |
| 54 | 2.64 | 11.3 | 0.256 | 0.2404 | 0.2 |
| 55 | 2.71 | 11.3 | 0.244 | 0.3390 | 0.1 |
| 56 | 2.76 | 11.3 | 0.256 | 0.3403 | 0.2 |
| 57 | 2.80 | 11.3 | 0.238 | 0.3514 | 0.1 |
| 58 | 2.85 | 11.3 | 0.232 | 0.3823 | 0.1 |
| 59 | 2.91 | 11.3 | 0.268 | 0.3617 | 0.2 |
| 60 | 2.98 | 11.3 | 0.283 | 0.3871 | 0.1 |
| 61 | 3.08 | 11.3 | 0.285 | 0.3867 | 0.2 |
| 62 | 3.15 | 11.2 | 0.240 | 0.4001 | 0.1 |
| 63 | 3.25 | 11.2 | 0.222 | 0.3888 | 0.1 |
| 64 | 3.31 | 11.2 | 0.204 | 0.3889 | 0.1 |
| 65 | 3.35 | 11.2 | 0.175 | 0.3574 | 0.1 |
| 66 | 3.40 | 11.2 | 0.171 | 0.3752 | 0.1 |
| 67 | 3.54 | 11.2 | 0.128 | 0.3676 | 0.0 |
| 68 | 3.57 | 11.2 | 0.146 | 0.4106 | 0.0 |
| 69 | 3.63 | 11.2 | 0.195 | 0.3822 | 0.1 |
| 70 | 3.69 | 11.2 | 0.131 | 0.3835 | 0.0 |
| 71 | 3.80 | 11.1 | 0.099 | 0.3053 | 0.0 |
| 72 | 3.83 | 11.1 | 0.094 | 0.3227 | 0.0 |
| 73 | 3.98 | 11.1 | 0.180 | 0.2142 | 0.1 |
| 74 | 4.01 | 11.1 | 0.171 | 0.1887 | 0.1 |
| 75 | 4.03 | 11.1 | 0.150 | 0.1942 | 0.1 |
| 76 | 4.05 | 11.1 | 0.147 | 0.2056 | 0.1 |
| 77 | 4.09 | 11.1 | 0.114 | 0.2031 | 0.0 |
| 78 | 4.11 | 11.1 | 0.141 | 0.2163 | 0.1 |
| 79 | 4.15 | 11.1 | 0.133 | 0.2446 | 0.1 |
| 80 | 4.18 | 11.1 | 0.130 | 0.2505 | 0.1 |
| 81 | 4.21 | 11.1 | 0.150 | 0.2324 | 0.1 |
| 82 | 4.23 | 11.1 | 0.150 | 0.2379 | 0.1 |
| 83 | 4.27 | 11.0 | 0.140 | 0.2299 | 0.1 |
| 84 | 4.31 | 11.0 | 0.124 | 0.2873 | 0.0 |
| 85 | 4.73 | 10.9 | 0.136 | 0.1398 | 0.1 |
| 86 | 4.79 | 10.9 | 0.111 | 0.1671 | 0.1 |
| 87 | 4.82 | 10.9 | 0.150 | 0.1780 | 0.1 |
| 88 | 4.90 | 10.9 | 0.138 | 0.1218 | 0.1 |
| 89 | 4.95 | 10.9 | 0.102 | 0.1263 | 0.1 |
| 90 | 5.00 | 10.9 | 0.192 | 0.1156 | 0.2 |
| 91 | 5.05 | 10.9 | 0.167 | 0.1007 | 0.2 |
| 92 | 5.09 | 10.9 | 0.162 | 0.1062 | 0.2 |
| 93 | 5.12 | 10.9 | 0.167 | 0.1137 | 0.2 |
| 94 | 5.16 | 10.8 | 0.139 | 0.1039 | 0.1 |
| 95 | 5.20 | 10.8 | 0.172 | 0.1051 | 0.2 |
| 96 | 5.26 | 10.8 | 0.203 | 0.1084 | 0.3 |
| 97 | 5.36 | 10.8 | 0.210 | 0.1011 | 0.3 |
| 98 | 5.40 | 10.8 | 0.253 | 0.1008 | 0.5 |
| 99 | 5.46 | 10.8 | 0.234 | 0.1031 | 0.4 |
| 100 | 5.52 | 10.8 | 0.287 | 0.1063 | 0.6 |
| 101 | 5.57 | 10.7 | 0.344 | 0.1182 | 0.7 |
| 102 | 5.63 | 10.7 | 0.399 | 0.1207 | 0.9 |
| 103 | 5.74 | 10.7 | 0.429 | 0.1331 | 1.2 |
| 104 | 5.80 | 10.7 | 0.338 | 0.1316 | 0.7 |
| 105 | 5.86 | 10.7 | 0.297 | 0.1337 | 0.6 |
| 106 | 5.93 | 10.7 | 0.329 | 0.1228 | 0.7 |
| 107 | 6.01 | 10.6 | 0.469 | 0.1217 | 1.3 |
| 108 | 6.13 | 10.6 | 0.338 | 0.1037 | 0.7 |

The heat capacity comes to 1.21 MJ/(m³ K), and the last column to 0.125 W/(m K). The mean mode moves at 0.26 km/s and has a width of 0.19 THz, against a mean spacing between branches of 6.26/108 = 0.058 THz. Weighted by the particle conductivity, the median speed is 1.31 km/s, the median lifetime 3.5 ps and the median mean free path 5.4 nm.

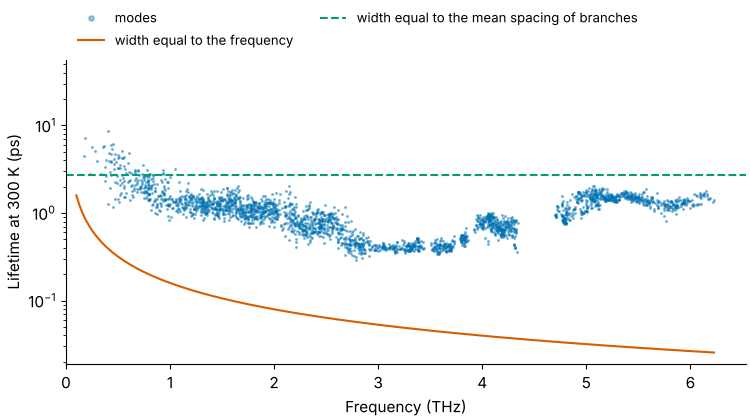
The lifetimes at 300 K of 2,500 modes of S1, picked at random from the mesh's distinct wave vectors. Modes below the dashed line overlap their neighbours, as do some above it where branches crowd. Below the solid line a mode would hardly oscillate, and none of those drawn lies there.

#### The conductivity

Conductivities are in W/(m K). x, y and z are the Cartesian axes in which the conventional cell's unit vectors are a = (1.000, 0.000, 0.000), b = (0.143, 0.990, 0.001), c = (0.115, 0.187, 0.976).

| T (K) | xx | yy | zz | yz | xz | xy | Mean as particles | Mean between branches | Mean in total | Width ÷ frequency, capped at 100%, mean by heat capacity |
| --- | --- | --- | --- | --- | --- | --- | --- | --- | --- | --- |
| 50 | 0.996 | 0.697 | 0.861 | −0.197 | 0.129 | −0.121 | 0.780 | 0.071 | 0.851 | 1.4% |
| 100 | 0.561 | 0.404 | 0.503 | −0.102 | 0.066 | −0.053 | 0.372 | 0.117 | 0.489 | 2.7% |
| 150 | 0.434 | 0.322 | 0.403 | −0.074 | 0.049 | −0.035 | 0.249 | 0.137 | 0.386 | 3.9% |
| 200 | 0.372 | 0.282 | 0.355 | −0.060 | 0.041 | −0.027 | 0.187 | 0.149 | 0.336 | 5.2% |
| 300 | 0.311 | 0.244 | 0.308 | −0.046 | 0.032 | −0.020 | 0.125 | 0.162 | 0.287 | 7.7% |
| 400 | 0.281 | 0.226 | 0.286 | −0.039 | 0.027 | −0.016 | 0.094 | 0.170 | 0.264 | 10.2% |
| 500 | 0.263 | 0.216 | 0.273 | −0.034 | 0.024 | −0.014 | 0.075 | 0.175 | 0.251 | 12.8% |
| 600 | 0.252 | 0.210 | 0.264 | −0.031 | 0.022 | −0.012 | 0.063 | 0.179 | 0.242 | 15.3% |
| 750 | 0.241 | 0.205 | 0.256 | −0.027 | 0.019 | −0.011 | 0.050 | 0.184 | 0.234 | 19.1% |
| 900 | 0.234 | 0.203 | 0.251 | −0.024 | 0.016 | −0.010 | 0.042 | 0.187 | 0.229 | 22.9% |

At 300 K the principal values are 0.219, 0.282 and 0.361, and the terms between branches give 56% of the mean. From 300 to 600 K the mean goes as T to the power −0.25, where particles with a classical heat capacity would give −1. The value at 50 K hangs on few modes, and is the least sure.

With the heat capacity C, the mean conductivity gives the diffusivity κ/C, which sets how fast a change of temperature spreads, and the effusivity √(κC), which sets how much heat a surface takes up.

| T (K) | κ (W/(m K)) | C (MJ/(m³ K)) | Diffusivity (mm²/s) | Effusivity (W √s/(m² K)) |
| --- | --- | --- | --- | --- |
| 100 | 0.489 | 1.01 | 0.482 | 700 |
| 300 | 0.287 | 1.21 | 0.239 | 590 |
| 600 | 0.242 | 1.23 | 0.197 | 550 |

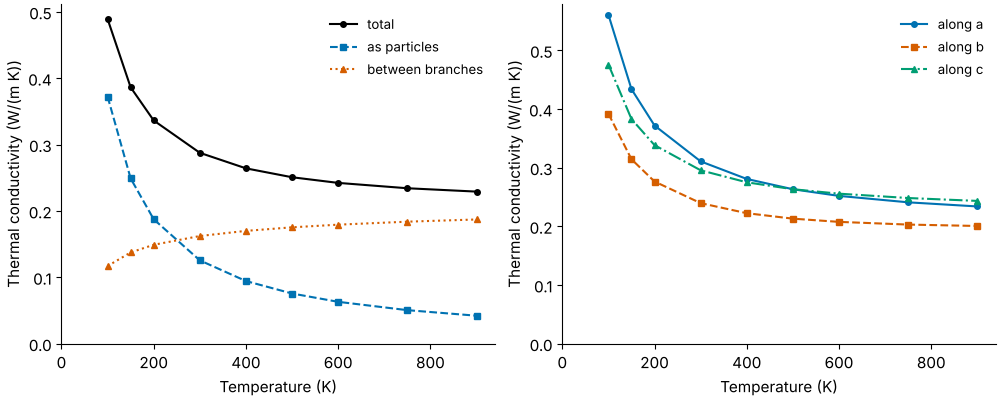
The lattice's thermal conductivity of S1, from the first run (on a mesh, with Lorentzian lines), as the mean over directions with its two parts (left), and in total along the conventional cell's axes (right).

#### Which phonons carry it

| Frequency (THz) | Particle conductivity at 300 K (mW/(m K)) |
| --- | --- |
| 0.00 to 0.31 | 41.2 |
| 0.31 to 0.63 | 43.8 |
| 0.63 to 0.94 | 12.0 |
| 0.94 to 1.25 | 4.1 |
| 1.25 to 1.57 | 3.0 |
| 1.57 to 1.88 | 3.2 |
| 1.88 to 2.19 | 2.4 |
| 2.19 to 2.51 | 2.0 |
| 2.51 to 2.82 | 1.3 |
| 2.82 to 3.13 | 0.6 |
| 3.13 to 3.45 | 0.4 |
| 3.45 to 3.76 | 0.2 |
| 3.76 to 4.07 | 0.4 |
| 4.07 to 4.39 | 0.5 |
| 4.39 to 4.70 | 0.0 |
| 4.70 to 5.01 | 0.6 |
| 5.01 to 5.33 | 1.4 |
| 5.33 to 5.64 | 2.8 |
| 5.64 to 5.95 | 3.4 |
| 5.95 to 6.27 | 2.2 |

| Mean free path up to (nm) | Share of the particle conductivity |
| --- | --- |
| 0.12 | 0.9% |
| 0.24 | 4.1% |
| 0.48 | 12.0% |
| 0.96 | 22.0% |
| 1.9 | 31.4% |
| 3.9 | 40.4% |
| 7.7 | 60.8% |
| 15 | 77.8% |

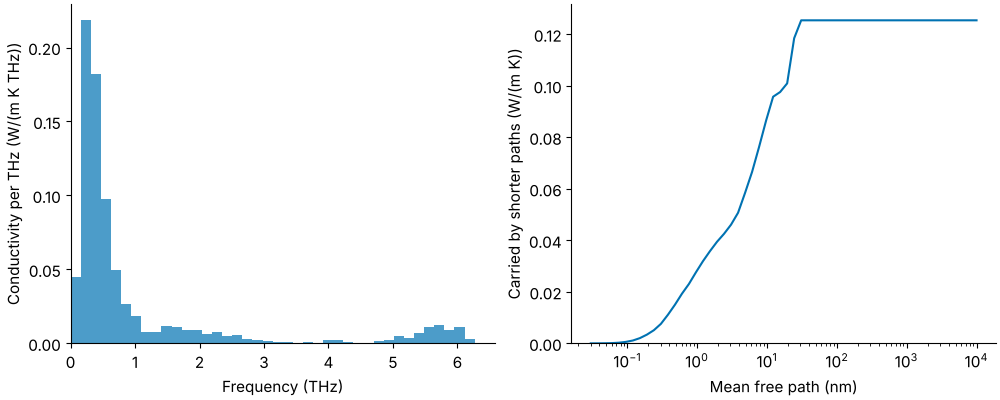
Which phonons of S1 carry the particle part of the conductivity at 300 K, by frequency (left) and accumulated over mean free path (right). Half of it comes from under 0.4 THz, and half from paths shorter than 5.4 nm.

Walls a distance L apart add a rate of about v/L to each mode. This is the mean conductivity with them, taking the terms between branches as unchanged, beside that of an isotopically pure crystal.

| T (K) | Large crystal | L = 10 nm | L = 30 nm | L = 100 nm | L = 1,000 nm | No isotopes |
| --- | --- | --- | --- | --- | --- | --- |
| 100 | 0.489 | 0.276 | 0.349 | 0.420 | 0.479 | 0.491 |
| 300 | 0.287 | 0.243 | 0.264 | 0.279 | 0.286 | 0.288 |
| 600 | 0.242 | 0.227 | 0.235 | 0.240 | 0.242 | 0.242 |

#### Convergence

At 300 K, as means over directions in W/(m K):

| Run | Wave vectors | Range of the constants (Å) | As particles | Between branches | Total |
| --- | --- | --- | --- | --- | --- |
| Main | 128 | 6.77 | 0.125 | 0.162 | 0.287 |
| Coarser mesh | 54 | 6.77 | 0.125 | 0.162 | 0.286 |
| Coarser mesh and shorter range | 54 | 5.57 | 0.125 | 0.162 | 0.286 |

The bar below also uses the test against r²SCAN+rVV10 that was made for the thermal expansion, in which the potential's harmonic forces were 0.99 times DFT's, and its anharmonic ones 1.00 times.

The runs' differences give an error bar on the mean at 300 K. Where the finer mesh gives more, what a mesh misses is taken to go as its spacing. The particle part goes as the harmonic constants to the power 3.5, over the square of the cubic ones, and the coherence roughly as the root of the harmonic ones. Scaling each set to match DFT's forces gives the last two rows.

| Source | Arithmetic | Change (W/(m K)) |
| --- | --- | --- |
| Mesh, carried on to an endless one | (0.287 − 0.286)/(∛(128/54) − 1) | 0.003 |
| Range of the constants | 0.286 − 0.286 | 0.000 |
| The potential against DFT, in the particle part | 0.125 × (1.00²/0.99^3.5 − 1) | 0.004 |
| The potential against DFT, in the coherence | 0.162 × (1/√0.99 − 1) | 0.001 |

The root of the sum of their squares is 0.005 W/(m K).

A finite mesh misses the longest sound waves, and relaxation times treat collisions that keep the crystal momentum as if they resisted the flow. Both tend to make the value too low, and leaving out four-phonon scattering and defects makes it too high.

### The polymorph's values

At 300 K the mean is 0.287 ± 0.005 W/(m K). That bar is the mean's alone, and covers the mesh and the range of the third-order constants, and the potential's difference from DFT. It doesn't cover the harmonic supercell's size, four-phonon scattering, the shift of frequencies with temperature or defects, which may matter more.

At 300 K S1 conducts 0.311, 0.239 and 0.295 W/(m K) along its conventional axes a, b and c. Half of its particle part comes from mean free paths under 5.4 nm, and grains of 30 nm would bring the mean down to 0.264 W/(m K).

With the force constants interpolated between the supercell's own wave vectors, S1 has imaginary modes down to 0.43i THz, which are left out of any sum that meets them. At q = (0, 0, 1/2) in the conventional cell's reciprocal axes, interpolation gives 0.43i THz, and a supercell that holds that wave vector gives 0.29 THz. So that mode is an artefact of the interpolation. False softness tends to overstate the atoms' thermal motion, and makes other values that hang on the lowest modes less sure. In S1 53% of the rms force at 600 K isn't harmonic, so its values at that temperature and above are rough. For K in S1 50% of the rms force isn't harmonic at 300 K, so that element's motion is rough from there. No separate long-range electric term is added to the phonons, so the splitting of longitudinal from transverse optical modes is missing at Γ and rough near it. The values are for a perfect crystal, and assume that the phase survives at each temperature.



Further known sources of error: the cell's limited size.

## Local structure and the atoms' vibrations of polymorph S1

The phonons here are calculated in the learned interatomic potential that was used for the structure search.

Total scattering and X-ray absorption fine structure see distances between atoms, blurred by vibration. Neighbours tend to move together, so the blur is less than their separate motions would give. For two atoms joined by the unit vector d, the mean square relative displacement is σ² = d·U₁·d + d·U₂·d − 2⟨(d·u₁)(d·u₂)⟩, where U is an atom's own mean square displacement and the last term is summed over all the phonons with their phases.

### Polymorph S1

The phonons are the learned potential's, from a supercell of 180 atoms and a mesh of 12×6×6 wave vectors. Distances are those of its static structure, with no thermal expansion.

#### Near contacts

Each row is a set of contacts that symmetry makes equal, in the first shell of its two elements. Two elements are listed if their shortest distance is within 1.25 times the larger of their nearest-neighbour distances. A shell ends at the widest gap in their distances that begins within 1.35 times the shortest. σ² is in Å². The last column is the share of the two atoms' separate motion at 300 K that their moving together removes.

| Pair | Length (Å) | In the primitive cell | σ² at 20 K | σ² at 100 K | σ² at 200 K | σ² at 300 K | σ² at 450 K | σ² at 600 K | Correlation |
| --- | --- | --- | --- | --- | --- | --- | --- | --- | --- |
| K–Br | 3.245 | 2 | 0.0060 | 0.0101 | 0.0180 | 0.0263 | 0.0391 | 0.0519 | 75% |
| K–Br | 3.246 | 2 | 0.0053 | 0.0083 | 0.0144 | 0.0209 | 0.0310 | 0.0411 | 67% |
| K–Br | 3.246 | 2 | 0.0061 | 0.0102 | 0.0182 | 0.0267 | 0.0396 | 0.0526 | 77% |
| K–Br | 3.248 | 2 | 0.0056 | 0.0090 | 0.0158 | 0.0231 | 0.0343 | 0.0455 | 69% |
| K–Br | 3.279 | 2 | 0.0060 | 0.0101 | 0.0180 | 0.0264 | 0.0392 | 0.0521 | 69% |
| K–Br | 3.281 | 2 | 0.0061 | 0.0105 | 0.0189 | 0.0277 | 0.0411 | 0.0546 | 60% |
| K–Br | 3.294 | 2 | 0.0058 | 0.0099 | 0.0176 | 0.0258 | 0.0383 | 0.0509 | 64% |
| K–Br | 3.300 | 2 | 0.0062 | 0.0107 | 0.0193 | 0.0283 | 0.0420 | 0.0558 | 60% |
| K–Br | 3.311 | 2 | 0.0059 | 0.0101 | 0.0180 | 0.0264 | 0.0392 | 0.0520 | 57% |
| K–Br | 3.323 | 2 | 0.0072 | 0.0133 | 0.0244 | 0.0360 | 0.0535 | 0.0712 | 70% |
| K–Br | 3.344 | 2 | 0.0072 | 0.0135 | 0.0248 | 0.0365 | 0.0543 | 0.0722 | 68% |
| K–Br | 3.344 | 2 | 0.0070 | 0.0130 | 0.0238 | 0.0351 | 0.0523 | 0.0695 | 64% |
| K–Br | 3.358 | 2 | 0.0068 | 0.0132 | 0.0242 | 0.0357 | 0.0531 | 0.0706 | 52% |
| K–Br | 3.363 | 2 | 0.0074 | 0.0148 | 0.0274 | 0.0405 | 0.0604 | 0.0803 | 60% |
| K–Br | 3.391 | 2 | 0.0072 | 0.0147 | 0.0273 | 0.0403 | 0.0600 | 0.0798 | 46% |
| K–Br | 3.510 | 2 | 0.0087 | 0.0211 | 0.0400 | 0.0594 | 0.0887 | 0.1180 | 38% |
| K–Br | 3.528 | 2 | 0.0102 | 0.0260 | 0.0497 | 0.0740 | 0.1105 | 0.1471 | 29% |
| K–Br | 3.552 | 2 | 0.0108 | 0.0279 | 0.0536 | 0.0797 | 0.1192 | 0.1587 | 27% |
| K–Br | 3.568 | 2 | 0.0108 | 0.0282 | 0.0542 | 0.0806 | 0.1205 | 0.1605 | 25% |
| K–Br | 3.587 | 2 | 0.0113 | 0.0315 | 0.0607 | 0.0904 | 0.1351 | 0.1800 | 14% |
| K–Br | 3.725 | 2 | 0.0128 | 0.0375 | 0.0728 | 0.1086 | 0.1625 | 0.2165 | 7% |
| Lu–Br | 2.639 | 2 | 0.0016 | 0.0019 | 0.0028 | 0.0040 | 0.0058 | 0.0076 | 92% |
| Lu–Br | 2.651 | 2 | 0.0017 | 0.0020 | 0.0030 | 0.0042 | 0.0061 | 0.0081 | 93% |
| Lu–Br | 2.652 | 2 | 0.0017 | 0.0020 | 0.0030 | 0.0042 | 0.0061 | 0.0081 | 92% |
| Lu–Br | 2.663 | 2 | 0.0017 | 0.0021 | 0.0032 | 0.0045 | 0.0065 | 0.0086 | 92% |
| Lu–Br | 2.670 | 2 | 0.0018 | 0.0021 | 0.0033 | 0.0046 | 0.0067 | 0.0089 | 90% |
| Lu–Br | 2.670 | 2 | 0.0017 | 0.0021 | 0.0033 | 0.0046 | 0.0067 | 0.0088 | 92% |
| Lu–Br | 2.724 | 2 | 0.0019 | 0.0024 | 0.0037 | 0.0053 | 0.0078 | 0.0103 | 90% |
| Lu–Br | 2.725 | 2 | 0.0019 | 0.0024 | 0.0038 | 0.0054 | 0.0079 | 0.0104 | 90% |
| Lu–Br | 2.732 | 2 | 0.0019 | 0.0024 | 0.0038 | 0.0054 | 0.0079 | 0.0105 | 90% |
| Lu–Br | 2.748 | 2 | 0.0020 | 0.0025 | 0.0041 | 0.0058 | 0.0086 | 0.0113 | 89% |
| Lu–Br | 2.757 | 2 | 0.0020 | 0.0026 | 0.0042 | 0.0060 | 0.0088 | 0.0117 | 88% |
| Lu–Br | 2.762 | 2 | 0.0020 | 0.0027 | 0.0043 | 0.0062 | 0.0091 | 0.0120 | 89% |
| Lu–Br | 2.796 | 2 | 0.0021 | 0.0029 | 0.0048 | 0.0070 | 0.0102 | 0.0136 | 88% |
| Lu–Br | 2.799 | 2 | 0.0021 | 0.0030 | 0.0049 | 0.0071 | 0.0104 | 0.0138 | 86% |
| Lu–Br | 2.800 | 2 | 0.0021 | 0.0029 | 0.0048 | 0.0069 | 0.0102 | 0.0135 | 87% |
| Lu–Br | 2.819 | 2 | 0.0022 | 0.0031 | 0.0053 | 0.0076 | 0.0112 | 0.0149 | 86% |
| Lu–Br | 2.821 | 2 | 0.0022 | 0.0032 | 0.0053 | 0.0077 | 0.0113 | 0.0150 | 86% |
| Lu–Br | 2.828 | 2 | 0.0023 | 0.0032 | 0.0054 | 0.0079 | 0.0116 | 0.0153 | 83% |

Where a shell is narrow, a measurement sees its thermal σ² and the static variance of its lengths added together. By kind, and split at any gap of over 0.2 Å, these are:

| Pair | Contacts in the primitive cell | Mean length (Å) | Static variance (Å²) | Thermal σ² at 20 K (Å²) | At 300 K | Range of lengths (Å) | Range of σ² at 300 K |
| --- | --- | --- | --- | --- | --- | --- | --- |
| K–Br | 42 | 3.383 | 0.0182 | 0.0076 | 0.0452 | 3.245 to 3.725 | 0.0209 to 0.1086 |
| Lu–Br | 36 | 2.736 | 0.0041 | 0.0019 | 0.0058 | 2.639 to 2.828 | 0.0040 to 0.0079 |

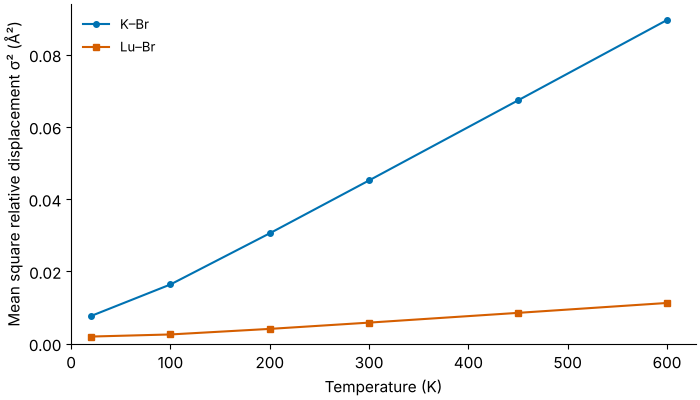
The mean σ² of each kind of near contact in S1. A stiff bond has a small value that rises slowly.

#### Pair distribution

Every pair within 13.5 Å adds a Gaussian of variance σ² at its distance. With ρᵢⱼ(r) the pairs of two elements per Å and per atom, each counted from both of its atoms, ρ the atoms per Å³ and w an element's weight, G(r) = Σ wᵢ·wⱼ·ρᵢⱼ(r)/(⟨w⟩²·r) − 4πr·ρ. Here ρ = 1/33.407. For X-rays w is taken as the atomic number, and for neutrons it is the natural element's scattering length in pymatgen's table. At 300 K, in 1/Å²:

| r (Å) | X-rays | neutrons |
| --- | --- | --- |
| 1.20 | −0.45 | −0.45 |
| 1.30 | −0.49 | −0.49 |
| 1.40 | −0.53 | −0.53 |
| 1.50 | −0.56 | −0.56 |
| 1.60 | −0.60 | −0.60 |
| 1.70 | −0.64 | −0.64 |
| 1.80 | −0.68 | −0.68 |
| 1.90 | −0.71 | −0.71 |
| 2.00 | −0.75 | −0.75 |
| 2.10 | −0.79 | −0.79 |
| 2.20 | −0.83 | −0.83 |
| 2.30 | −0.87 | −0.87 |
| 2.40 | −0.90 | −0.90 |
| 2.50 | −0.76 | −0.81 |
| 2.60 | 1.34 | 0.69 |
| 2.70 | 3.75 | 2.42 |
| 2.80 | 2.60 | 1.58 |
| 2.90 | 0.25 | −0.10 |
| 3.00 | −0.81 | −0.80 |
| 3.10 | −0.83 | −0.71 |
| 3.20 | −0.68 | −0.49 |
| 3.30 | −0.62 | −0.39 |
| 3.40 | −0.64 | −0.41 |
| 3.50 | −0.56 | −0.28 |
| 3.60 | −0.13 | 0.32 |
| 3.70 | 0.48 | 1.18 |
| 3.80 | 0.83 | 1.67 |
| 3.90 | 0.89 | 1.65 |
| 4.00 | 1.01 | 1.43 |
| 4.10 | 1.12 | 1.10 |
| 4.20 | 0.62 | 0.53 |
| 4.30 | −0.13 | −0.06 |
| 4.40 | −0.52 | −0.42 |
| 4.50 | −0.65 | −0.61 |
| 4.60 | −0.68 | −0.71 |
| 4.70 | −0.66 | −0.75 |
| 4.80 | −0.62 | −0.76 |
| 4.90 | −0.59 | −0.77 |
| 5.00 | −0.57 | −0.76 |
| 5.10 | −0.56 | −0.76 |
| 5.20 | −0.57 | −0.74 |
| 5.30 | −0.48 | −0.54 |
| 5.40 | −0.23 | −0.11 |
| 5.50 | −0.26 | −0.10 |
| 5.60 | −0.55 | −0.50 |
| 5.70 | −0.64 | −0.64 |
| 5.80 | −0.56 | −0.55 |
| 5.90 | −0.36 | −0.36 |
| 6.00 | −0.01 | −0.05 |
| 6.10 | 0.42 | 0.31 |
| 6.20 | 0.74 | 0.60 |
| 6.30 | 0.83 | 0.72 |
| 6.40 | 0.78 | 0.75 |
| 6.50 | 0.76 | 0.78 |
| 6.60 | 0.84 | 0.87 |
| 6.70 | 0.87 | 0.90 |
| 6.80 | 0.72 | 0.78 |
| 6.90 | 0.40 | 0.50 |
| 7.00 | 0.05 | 0.18 |
| 7.10 | −0.23 | −0.09 |
| 7.20 | −0.37 | −0.23 |
| 7.30 | −0.38 | −0.22 |
| 7.40 | −0.30 | −0.12 |
| 7.50 | −0.20 | 0.00 |
| 7.60 | −0.14 | 0.05 |
| 7.70 | −0.15 | 0.01 |
| 7.80 | −0.18 | −0.10 |
| 7.90 | −0.18 | −0.23 |
| 8.00 | −0.17 | −0.35 |

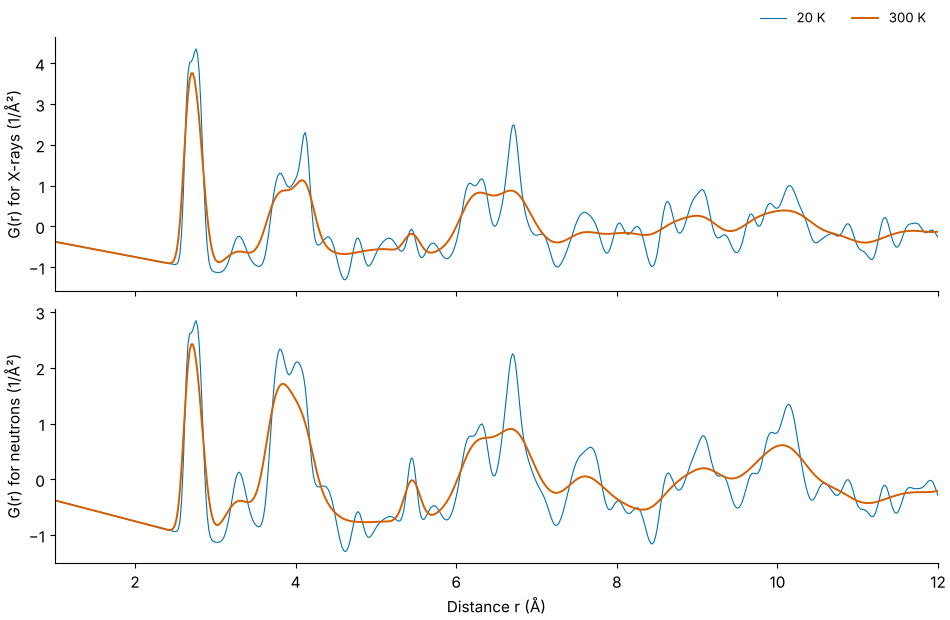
The reduced pair distribution function of S1 at 20 and 300 K, weighted for X-rays and for neutrons. The peaks' widths come from harmonic vibration alone, with no instrument's blur.

#### Kinetic energies and isotopes

An atom's kinetic energy K is half of its share of every mode's energy, and its mean force constant is its mass times its mean square angular frequency. K exceeds the classical 3kT/2 by an amount that, when hot, goes as the force constant over the mass, so among one element's sites the stiffest draws the heavy isotopes most. Modes too soft to count elsewhere are given their classical energy here. For a nominal isotope one unit heavier than the element's mean mass m, whether or not it has one, ln β = (K/kT − 3/2)/(m + 1), to first order in the mass. For the first site below at 300 K that is (39.508/25.852 − 1.5)/(39.10 + 1) = 0.70×10⁻³. Between two phases at equilibrium the difference of their 1000 ln β is the vibrational part of the fractionation, per thousand. In the heaviest elements the nucleus's size matters more.

| Element | Atoms | Nearest neighbour (Å) | K at 20 K (meV) | K at 300 K | K at 600 K | Force constant (N/m) | 1000 ln β at 300 K | At 600 K |
| --- | --- | --- | --- | --- | --- | --- | --- | --- |
| K | 2 | 3.279 | 8.849 | 39.508 | 77.922 | 23 | 0.70 | 0.18 |
| K | 2 | 3.245 | 8.994 | 39.538 | 77.937 | 24 | 0.73 | 0.18 |
| K | 2 | 3.246 | 8.711 | 39.483 | 77.910 | 22 | 0.68 | 0.17 |
| Br | 2 | 2.725 | 10.178 | 39.843 | 78.092 | 68 | 0.51 | 0.13 |
| Br | 2 | 2.663 | 8.556 | 39.596 | 77.968 | 52 | 0.39 | 0.10 |
| Br | 2 | 2.732 | 10.285 | 39.864 | 78.103 | 69 | 0.52 | 0.13 |
| Br | 2 | 2.762 | 10.180 | 39.798 | 78.069 | 65 | 0.49 | 0.12 |
| Br | 2 | 2.651 | 8.935 | 39.684 | 78.012 | 58 | 0.43 | 0.11 |
| Br | 2 | 2.670 | 8.455 | 39.576 | 77.958 | 51 | 0.38 | 0.10 |
| Br | 2 | 2.652 | 8.977 | 39.684 | 78.012 | 58 | 0.43 | 0.11 |
| Br | 2 | 2.748 | 10.359 | 39.840 | 78.090 | 68 | 0.51 | 0.13 |
| Br | 2 | 2.724 | 10.232 | 39.851 | 78.096 | 69 | 0.51 | 0.13 |
| Br | 2 | 2.670 | 8.560 | 39.595 | 77.968 | 52 | 0.39 | 0.10 |
| Br | 2 | 2.639 | 9.133 | 39.708 | 78.025 | 60 | 0.44 | 0.11 |
| Br | 2 | 2.757 | 10.246 | 39.823 | 78.081 | 67 | 0.50 | 0.13 |
| Lu | 2 | 2.651 | 10.032 | 39.901 | 78.122 | 157 | 0.25 | 0.06 |
| Lu | 2 | 2.652 | 10.072 | 39.910 | 78.127 | 159 | 0.25 | 0.06 |
| Lu | 2 | 2.639 | 10.102 | 39.920 | 78.132 | 160 | 0.25 | 0.06 |

### Limits

As a test, six supercells were drawn from the harmonic phonons' own distribution of displacements, with zero-point motion. This is the rms force that the harmonic constants miss in them, as a share of the whole, at the first of 100, 300 and 600 K where it passes 40%. A large share need not shift an element's mean frequency much.

| T (K) | All atoms of S1 | K | Br | Lu |
| --- | --- | --- | --- | --- |
| 300 | 32% | 50% | 31% | 27% |
| 600 | 53% | 75% | 52% | 38% |

The motion is harmonic, so the peaks are symmetric. These values have no error bar of their own. With the force constants interpolated between the supercell's own wave vectors, S1 has imaginary modes down to 0.43i THz, which are left out of any sum that meets them. At q = (0, 0, 1/2) in the conventional cell's reciprocal axes, interpolation gives 0.43i THz, and a supercell that holds that wave vector gives 0.29 THz. So that mode is an artefact of the interpolation. False softness tends to overstate the atoms' thermal motion, and makes other values that hang on the lowest modes less sure. In S1 53% of the rms force at 600 K isn't harmonic, so its values at that temperature and above are rough. For K in S1 50% of the rms force isn't harmonic at 300 K, so that element's motion is rough from there. No separate long-range electric term is added to the phonons, so the splitting of longitudinal from transverse optical modes is missing at Γ and rough near it. The K–Br shell has no clear end, as the next distance after 3.725 Å is 3.994 Å.

## Optical properties of KLuBr4 in polymorph S1

It is one ordered structure, in space group P-1.

#### Set-up

The cell has 36 atoms, and these vectors in Å, which fix the axes x, y and z and all fractional coordinates: a₁ = (6.7333, 0.0034, 0.0033); a₂ = (1.8660, 12.7626, -0.0048); a₃ = (1.6639, 2.6466, 13.9951). The ground state is that of r²SCAN+rVV10 in VASP, at 600 eV on a 4×2×2 mesh, with 372 valence electrons.

```
       N       E                     dE             d eps       ncg     rms          rms(c)
DAV:   1    -0.660151015550E+03   -0.66015E+03   -0.68124E+00  7125   0.124E+01    0.188E+00
DAV:   2    -0.660189934974E+03   -0.38919E-01   -0.93817E-01  9075   0.564E+00    0.202E+00
DAV:   3    -0.660197789170E+03   -0.78542E-02   -0.11509E-01  8865   0.115E+00    0.157E+00
DAV:   4    -0.660199104101E+03   -0.13149E-02   -0.39470E-02  8730   0.107E+00    0.289E-01
DAV:   5    -0.660201892800E+03   -0.27887E-02   -0.19907E-02  8460   0.980E-01    0.166E-01
DAV:   6    -0.660202397932E+03   -0.50513E-03   -0.47818E-03  7230   0.283E-01    0.838E-02
DAV:   7    -0.660202596694E+03   -0.19876E-03   -0.12272E-03  8355   0.292E-01    0.360E-02
DAV:   8    -0.660202696946E+03   -0.10025E-03   -0.41891E-04  7725   0.154E-01    0.221E-02
DAV:   9    -0.660202783037E+03   -0.86091E-04   -0.40469E-04  7470   0.512E-02    0.109E-02
DAV:  10    -0.660202823132E+03   -0.40095E-04   -0.35915E-05  5025   0.273E-02    0.680E-03
DAV:  11    -0.660202842262E+03   -0.19129E-04   -0.11893E-05  4035   0.197E-02    0.468E-03
DAV:  12    -0.660202841093E+03    0.11688E-05   -0.41029E-06  3825   0.105E-02
   1 F= -.66020284E+03 E0= -.66020284E+03  d E =-.993797E-46
```

Its density was then held while many empty bands were found on other meshes. ε₂ is the sum of the squared dipoles of all the vertical transitions at each energy, integrated by tetrahedra, and ε₁ follows from it by the Kramers–Kronig relation. This treats electrons and holes as independent, so it has no excitons, no local fields and no transitions that need a phonon. These are the optical run's main settings.

```
ENCUT = 600
NBANDS = 519
ISMEAR = -5
SIGMA = 0.03
METAGGA = R2SCAN
LUSE_VDW = True
BPARAM = 11.95
CPARAM = 0.0093
ICHARG = 11
LOPTICS = True
OMEGAMAX = 120
NEDOS = 12001
CSHIFT = 1e-06
```

#### Convergence

On the 2×2×2 mesh VASP's real part begins with the static tensor:

```
  frequency dependent      REAL DIELECTRIC FUNCTION (independent particle, no local field effects) density-density
     E(ev)        X           Y           Z          XY          YZ          ZX
    0.000000    3.414284    3.375785    3.404438    0.006050   -0.027498   -0.000260
```

On the 4×2×2 mesh VASP's real part begins with the static tensor:

```
  frequency dependent      REAL DIELECTRIC FUNCTION (independent particle, no local field effects) density-density
     E(ev)        X           Y           Z          XY          YZ          ZX
    0.000000    3.384910    3.378571    3.406261    0.005347   -0.027299   -0.000778
```

| Mesh | Distinct points | Bands | Complete to (eV) | Least direct gap (eV) | ε₁(0) along x | Along y | Along z | Mean |
| --- | --- | --- | --- | --- | --- | --- | --- | --- |
| 2×2×2 | 8 | 540 | 24.67 | 4.763 | 3.414 | 3.376 | 3.404 | 3.398 |
| 4×2×2 | 12 | 540 | 24.62 | 4.763 | 3.385 | 3.379 | 3.406 | 3.390 |

A run is complete up to its top band's lowest level, measured from the valence top. VASP rounds the number of bands up to suit its processors, so two meshes can have unlike numbers. The finer mesh is the one used from here on. As a check, the static limit was also summed directly from the dipoles at the mesh's points, as ε = 1 + (8π e²/V) Σ w r²/ΔE, where r² is the squared dipole as a mean over x, y and z, with e² = 14.400 eV Å, V = 1202.60 Å³ and w each point's weight with its spins. That gives 3.390, against 3.390 from VASP. Up to 22 eV, where both runs are complete, this sum is 3.306 on the coarser mesh and 3.296 on the finer. The table shows how this sum and the oscillator strengths build up with the transitions' energy.

| Up to (eV) | ε₁(0) so far | Electrons' worth of strength |
| --- | --- | --- |
| 5 | 1.007 | 0.14 |
| 6 | 1.374 | 10.19 |
| 7 | 1.652 | 20.17 |
| 8 | 1.965 | 35.70 |
| 9 | 2.311 | 57.39 |
| 10 | 2.565 | 77.32 |
| 11 | 2.735 | 93.57 |
| 12 | 2.861 | 108.08 |
| 14 | 3.045 | 134.92 |
| 16 | 3.148 | 154.81 |
| 18 | 3.208 | 169.73 |
| 20 | 3.252 | 183.62 |
| 22 | 3.296 | 200.83 |
| 24 | 3.329 | 215.71 |
| 26 | 3.343 | 223.10 |
| 28 | 3.348 | 226.35 |
| 30 | 3.350 | 227.86 |
| all | 3.390 | 269.18 |

A complete set of bands would give about the cell's 372 electrons, so 103 are missing, all in transitions above 24.62 eV. One electron's strength at the energy ΔE adds (4π e² ħ²/mV)/ΔE² = 1.15 eV²/ΔE² to the static permittivity. So the permittivity here is too low, by at most 103 × 1.15/24.62² = 0.19, and by less as far as those transitions lie higher.

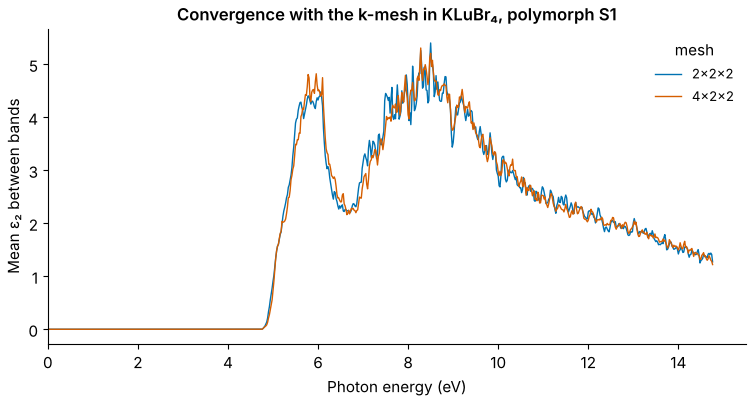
The mean ε₂ of transitions between bands on each k-mesh, as calculated, with no shift and no further smoothing.

#### The gap

The band edges were sought on the finer mesh and in a further run at the held density, at Γ and at the band edges' own points. These are VASP's levels in eV round the gap, where the edges and the least direct gap lie.

```
 k-point     2 :       0.0000    0.0000    0.0000
  band No.  band energies     occupation
    185      -0.9100      2.00000
    186      -0.7982      2.00000
    187       4.1823      0.00000
    188       4.2086      0.00000
 k-point     1 :       0.5000    0.0000    0.0000
  band No.  band energies     occupation
    185      -0.9514      2.00000
    186      -0.8910      2.00000
    187       3.8719      0.00000
    188       3.9082      0.00000
```

So r²SCAN+rVV10 has the valence top at Γ and the conduction bottom at (0.5, 0, 0), and its gap is 3.8719 − (-0.7982) = 4.670 eV. The least direct gap is 4.763 eV, at (0.5, 0, 0).

A semilocal functional tends to make gaps too narrow, so the levels were calculated again in the hybrid HSE06. A gap needs fewer k-points than a spectrum does. It was run at 500 eV on a 2×1×1 mesh, with the band edges' own points added at no weight where the mesh lacks them. r²SCAN was run first with the same settings and no rVV10, to give the starting orbitals and a gap to compare with.

```
 k-point     1 :       0.0000    0.0000    0.0000
  band No.  band energies     occupation
    185      -0.8995      2.00000
    186      -0.7878      2.00000
    187       4.2136      0.00000
    188       4.2397      0.00000
 k-point     2 :       0.5000    0.0000    0.0000
  band No.  band energies     occupation
    185      -0.9395      2.00000
    186      -0.8801      2.00000
    187       3.9043      0.00000
    188       3.9402      0.00000
```

Its gap is 3.9043 − (-0.7878) = 4.692 eV, and its least direct gap among these few points 4.784 eV. The hybrid then took these settings and cycles.

```
ENCUT = 500
NBANDS = 240
GGA = PE
LHFCALC = True
HFSCREEN = 0.20787
PRECFOCK = Fast
```

```
       N       E                     dE             d eps       ncg     rms          rms(c)
DAV:   1    -0.177864848315E+03   -0.17786E+03   -0.53172E+00  1380   0.363E+01    0.329E+00
DAV:   2    -0.178058108646E+03   -0.19326E+00   -0.18780E+00  1320   0.391E+00    0.280E+00
DAV:   3    -0.178047424194E+03    0.10684E-01   -0.10039E-01  1800   0.127E+00    0.200E+00
DAV:   4    -0.178036745591E+03    0.10679E-01   -0.14158E-02  1500   0.543E-01    0.144E+00
DAV:   5    -0.178031665998E+03    0.50796E-02   -0.42832E-03  1110   0.288E-01    0.105E+00
DAV:   6    -0.178029137005E+03    0.25290E-02   -0.19459E-03   930   0.173E-01    0.767E-01
DAV:   7    -0.178027851435E+03    0.12856E-02   -0.11296E-03   930   0.143E-01    0.565E-01
DAV:   8    -0.178027202968E+03    0.64847E-03   -0.73603E-04   660   0.137E-01    0.416E-01
DAV:   9    -0.178026889085E+03    0.31388E-03   -0.66540E-04   660   0.132E-01
   1 F= -.17802689E+03 E0= -.17802689E+03  d E =-.591713E-43
```

These are its levels at every point that was run.

```
 k-point     1 :       0.0000    0.0000    0.0000
  band No.  band energies     occupation
    185      -1.3516      2.00000
    186      -1.2371      2.00000
    187       4.5313      0.00000
    188       4.5693      0.00000
 k-point     2 :       0.5000    0.0000    0.0000
  band No.  band energies     occupation
    185      -1.3999      2.00000
    186      -1.3346      2.00000
    187       4.2165      0.00000
    188       4.2520      0.00000
```

The valence top lies at Γ and the conduction bottom at (0.5, 0, 0), so the gap is 4.2165 − (-1.2371) = 5.454 eV. Among these points the least direct gap is 5.551 eV, at (0.5, 0, 0). At the same settings the hybrid thus changes the gap by +0.761 eV. Those settings, with no rVV10, a lower cutoff and fewer points, take the gap from r²SCAN+rVV10's 4.670 to 4.692 eV, which no error bar here covers. Against the gap of the spectrum's own bands, HSE06's lies 5.4536 − 4.6701 = 0.7835 eV higher. Moving all their empty levels up by that puts their least direct gap at 4.763 + 0.784 = 5.55 eV.

For an error bar both were run again on a 1×1×1 mesh. First r²SCAN, then HSE06:

```
 k-point     1 :       0.0000    0.0000    0.0000
  band No.  band energies     occupation
    185      -0.8985      2.00000
    186      -0.7885      2.00000
    187       4.2088      0.00000
    188       4.2349      0.00000
 k-point     2 :       0.5000    0.0000    0.0000
  band No.  band energies     occupation
    185      -0.9408      2.00000
    186      -0.8807      2.00000
    187       3.9023      0.00000
    188       3.9382      0.00000
```

```
 k-point     1 :       0.0000    0.0000    0.0000
  band No.  band energies     occupation
    185      -1.3632      2.00000
    186      -1.2552      2.00000
    187       4.5430      0.00000
    188       4.5723      0.00000
 k-point     2 :       0.5000    0.0000    0.0000
  band No.  band energies     occupation
    185      -1.3434      2.00000
    186      -1.2767      2.00000
    187       4.2020      0.00000
    188       4.2365      0.00000
```

Here the gaps are 3.9023 − (-0.7885) = 4.691 eV and 4.2020 − (-1.2552) = 5.457 eV, so the hybrid's change is +0.766 eV. HSE06's gaps on the two meshes differ by |5.4536 − 5.4572| = 0.0036 eV.

Heavy atoms' orbitals make up part of the band edges, so r²SCAN was also run with spinors and spin–orbit coupling, self-consistently on a 2×1×1 mesh with the band edges' own points added. Without the coupling it gave edges that are already printed above. These are the edges with it, where each level holds one electron.

```
 k-point     1 :       0.0000    0.0000    0.0000
  band No.  band energies     occupation
    369      -0.7851      1.00000
    370      -0.7851      1.00000
    371      -0.6959      1.00000
    372      -0.6958      1.00000
    373       4.1674      0.00000
    374       4.1674      0.00000
    375       4.2007      0.00000
    376       4.2007      0.00000
 k-point     2 :       0.5000    0.0000    0.0000
  band No.  band energies     occupation
    369      -0.8668      1.00000
    370      -0.8668      1.00000
    371      -0.8285      1.00000
    372      -0.8285      1.00000
    373       3.8794      0.00000
    374       3.8794      0.00000
    375       3.9176      0.00000
    376       3.9176      0.00000
```

The gap goes from 3.9043 − (-0.7878) = 4.692 eV to 3.8794 − (-0.6958) = 4.575 eV, a change of -0.117 eV. Added to HSE06's gap, that gives 5.34 eV. The spectrum below leaves the coupling out.

#### Which transitions are allowed

A transition's oscillator strength along an axis is f = ΔE |r|² / (ħ²/2m), with r the dipole between its two states, read from VASP's file WAVEDER. It is added up over degenerate levels, for one spin. ħ²/2m is 3.810 eV Å². Here and below, physical constants are CODATA's. V1 is the highest filled band and C1 the lowest empty one. Here a transition counts as allowed if f reaches 0.05 along some axis, as forbidden if it stays under 0.001, and as weak in between. These are the lowest at the points of the further run, among those from at most the 11 highest filled bands to at most the 7 lowest empty ones, with r²SCAN+rVV10's own energies.

At (0.5, 0, 0):

| ΔE (eV) | From | To | r² along x, y, z (Å²) | f along x | f along y | f along z | Kind |
| --- | --- | --- | --- | --- | --- | --- | --- |
| 4.763 | V1 (Br p 96%) | C1 (Lu d 80%) | 0.0000, 0.0000, 0.0000 | 0.0000 | 0.0000 | 0.0000 | forbidden |
| 4.799 | V1 (Br p 96%) | C2 (Lu d 78% and Br p 11%) | 0.0000, 0.0000, 0.0000 | 0.0000 | 0.0000 | 0.0000 | forbidden |
| 4.823 | V2 (Br p 97%) | C1 (Lu d 80%) | 0.0000, 0.0010, 0.0006 | 0.0000 | 0.0013 | 0.0007 | weak |
| 4.837 | V1 (Br p 96%) | C3 (Lu d 79% and Br p 11%) | 0.0174, 0.0059, 0.0027 | 0.0220 | 0.0075 | 0.0034 | weak |
| 4.860 | V2 (Br p 97%) | C2 (Lu d 78% and Br p 11%) | 0.0005, 0.0037, 0.0554 | 0.0007 | 0.0047 | 0.0706 | allowed |
| 4.872 | V1 (Br p 96%) | C4 (Lu d 79% and Br p 11%) | 0.0262, 0.0001, 0.0228 | 0.0336 | 0.0001 | 0.0291 | weak |
| 4.897 | V2 (Br p 97%) | C3 (Lu d 79% and Br p 11%) | 0.0000, 0.0000, 0.0000 | 0.0000 | 0.0000 | 0.0000 | forbidden |
| 4.904 | V3 (Br p 96%) | C1 (Lu d 80%) | 0.0000, 0.0000, 0.0000 | 0.0000 | 0.0000 | 0.0000 | forbidden |
| 4.906 | V1 (Br p 96%) | C5 (Lu d 79% and Br p 11%) | 0.0283, 0.0168, 0.0017 | 0.0364 | 0.0216 | 0.0022 | weak |
| 4.909 | V4 (Br p 96%) | C1 (Lu d 80%) | 0.0015, 0.0012, 0.0097 | 0.0020 | 0.0016 | 0.0124 | weak |
| 4.921 | V1 (Br p 96%) | C6 (Lu d 79% and Br p 12%) | 0.0000, 0.0000, 0.0000 | 0.0000 | 0.0000 | 0.0000 | forbidden |
| 4.929 | V5 (Br p 97%) | C1 (Lu d 80%) | 0.0019, 0.0007, 0.0023 | 0.0025 | 0.0009 | 0.0030 | weak |

At Γ:

| ΔE (eV) | From | To | r² along x, y, z (Å²) | f along x | f along y | f along z | Kind |
| --- | --- | --- | --- | --- | --- | --- | --- |
| 4.980 | V1 (Br p 94%) | C1 (Lu d 82%) | 0.0324, 0.0353, 0.0016 | 0.0423 | 0.0462 | 0.0021 | weak |
| 5.007 | V1 (Br p 94%) | C2 (Lu d 82%) | 0.0000, 0.0000, 0.0000 | 0.0000 | 0.0000 | 0.0000 | forbidden |
| 5.042 | V1 (Br p 94%) | C3 (Lu d 82%) | 0.0264, 0.0200, 0.0124 | 0.0350 | 0.0265 | 0.0164 | weak |
| 5.067 | V1 (Br p 94%) | C4 (Lu d 81%) | 0.0000, 0.0000, 0.0000 | 0.0000 | 0.0000 | 0.0000 | forbidden |
| 5.074 | V1 (Br p 94%) | C5 (Lu d 80%) | 0.2389, 0.0000, 0.0019 | 0.3181 | 0.0001 | 0.0026 | allowed |
| 5.092 | V2+3 (Br p 96%) | C1 (Lu d 82%) | 0.1666, 0.0155, 0.0251 | 0.2227 | 0.0208 | 0.0335 | allowed |
| 5.119 | V2+3 (Br p 96%) | C2 (Lu d 82%) | 0.0867, 0.0005, 0.0000 | 0.1164 | 0.0007 | 0.0000 | allowed |
| 5.127 | V1 (Br p 94%) | C6 (Lu d 78% and Br p 12%) | 0.0281, 0.0038, 0.0111 | 0.0377 | 0.0051 | 0.0150 | weak |
| 5.133 | V1 (Br p 94%) | C7 (Lu d 81% and Br p 10%) | 0.0000, 0.0000, 0.0000 | 0.0000 | 0.0000 | 0.0000 | forbidden |
| 5.138 | V4 (Br p 97%) | C1 (Lu d 82%) | 0.0000, 0.0000, 0.0000 | 0.0000 | 0.0000 | 0.0000 | forbidden |
| 5.154 | V2+3 (Br p 96%) | C3 (Lu d 82%) | 0.0323, 0.0318, 0.0000 | 0.0436 | 0.0430 | 0.0001 | weak |
| 5.164 | V4 (Br p 97%) | C2 (Lu d 82%) | 0.0084, 0.0055, 0.0016 | 0.0114 | 0.0075 | 0.0022 | weak |

The lowest transition, at (0.5, 0, 0), goes from Br p 96% to Lu d 80%. It is forbidden. The lowest allowed one at the points listed lies 0.097 eV higher, at (0.5, 0, 0).

#### The spectrum

These are rows of VASP's imaginary part, every 0.1 eV and then every 0.5, on the 4×2×2 mesh, from just under the gap, before any shift.

```
  frequency dependent IMAGINARY DIELECTRIC FUNCTION (independent particle, no local field effects) density-density
     E(ev)      X         Y         Z        XY        YZ        ZX
    4.500000    0.000000    0.000000    0.000000    0.000000    0.000000    0.000000
    4.600000    0.000000    0.000000    0.000000    0.000000    0.000000    0.000000
    4.700000    0.000000    0.000000    0.000000    0.000000    0.000000    0.000000
    4.800000    0.041077    0.017483    0.037861   -0.001133    0.016669   -0.017464
    4.900000    0.272551    0.180801    0.199517    0.043879    0.028175   -0.091831
    5.000000    1.011862    0.672658    0.480177    0.041096   -0.104695   -0.060705
    5.100000    1.990258    1.656235    1.071199    0.060962   -0.282355   -0.046963
    5.200000    1.901411    2.461903    1.852433    0.263114   -0.671951   -0.045444
    5.300000    2.312722    2.256560    1.952101    0.217089   -0.460312    0.049524
    5.400000    3.615512    2.722978    2.342434    0.382951   -0.383904   -0.061766
    5.500000    4.362902    2.723948    3.288383    0.063671   -0.194270    0.214123
    5.600000    4.222317    2.572826    3.953041   -0.260263   -0.371024    0.165648
    5.700000    4.687631    3.446660    4.703940    0.142206   -0.381073    0.156251
    5.800000    4.707191    4.617422    5.191590    0.243006   -0.095474   -0.033305
    5.900000    3.868147    4.998720    4.751627    0.232477   -0.171247   -0.108300
    6.000000    3.403241    5.475104    4.803710    0.116479   -0.175577   -0.016716
    6.100000    3.202808    4.876187    6.460440   -0.082675    0.162425    0.081803
    6.200000    2.350947    3.851814    3.720880    0.000176    0.057762   -0.003740
    6.300000    2.171489    3.091485    3.398490   -0.293027    0.164692    0.155538
    6.400000    2.432860    2.714777    2.999573   -0.071525    0.168963   -0.310438
    6.500000    2.203961    2.452018    2.543180   -0.061128    0.187207   -0.217688
    6.600000    2.116105    2.309440    2.550785    0.056078    0.043415   -0.024085
    6.700000    2.056992    2.259294    2.135703    0.024284    0.094893    0.091456
    6.800000    2.141543    2.411382    2.166249    0.091646    0.061423    0.067058
    6.900000    2.445778    2.586205    2.112180   -0.078428   -0.013234    0.054797
    7.000000    2.860881    2.492560    2.798932   -0.068101   -0.292240   -0.215562
    7.100000    2.954949    2.554118    2.405131   -0.004997   -0.102813    0.166928
    7.200000    3.863171    2.855707    3.140606   -0.285463   -0.250655    0.082317
    7.300000    3.947208    2.624117    3.199435   -0.090248   -0.258034   -0.366094
    7.400000    3.975090    3.103351    3.512914   -0.088058   -0.194916   -0.227727
    7.500000    4.424743    3.212145    3.713615   -0.291724    0.241262    0.076433
    7.600000    4.092327    3.901805    4.145205    0.171955    0.017534   -0.016840
    7.700000    3.997994    4.227429    4.179310   -0.012207   -0.174494    0.177475
    7.800000    4.245472    4.011818    4.397868    0.133344    0.317475   -0.022897
    7.900000    3.902277    4.331189    4.408231    0.181814   -0.000875   -0.070989
    8.000000    4.191171    4.121350    3.614428   -0.017706    0.171613   -0.148598
    8.100000    5.059328    4.791003    4.156980    0.226889    0.139269    0.162241
    8.200000    4.410054    5.400166    4.380412   -0.036999   -0.253679   -0.092536
    8.300000    4.634372    4.699908    5.147772    0.400833    0.003810    0.033306
    8.400000    4.791523    5.192041    4.775337   -0.183152   -0.206069    0.177059
    8.500000    4.805583    5.533801    5.294014   -0.423104    0.115289   -0.206141
    8.600000    4.811445    4.482450    4.763890   -0.122923    0.175452    0.024415
    8.700000    4.470414    4.814142    4.437127    0.224152   -0.211789    0.187791
    8.800000    4.779392    4.729519    4.481660   -0.247073    0.090678   -0.141598
    8.900000    4.255431    4.517207    4.592161   -0.102522    0.158611    0.146594
    9.000000    3.669209    3.757649    3.836589   -0.151621   -0.105182   -0.112763
    9.100000    3.993087    4.022374    4.570288    0.235035   -0.141719   -0.123033
    9.200000    4.017700    4.884923    4.713388   -0.115444    0.041473   -0.161581
    9.300000    3.817806    4.383386    4.238151   -0.008221   -0.143046    0.045038
    9.400000    3.794205    3.493236    4.352216   -0.064443   -0.051033   -0.023054
    9.500000    3.487469    3.610695    4.041242   -0.189030   -0.095394    0.081658
    9.600000    3.345497    3.294258    3.502638   -0.165187    0.106575    0.195115
    9.700000    3.390427    3.298166    3.475605    0.062916    0.132973    0.002847
    9.800000    3.363882    3.463326    3.251745   -0.058313   -0.109671   -0.016441
    9.900000    3.543987    2.979940    3.336980    0.090514    0.009947   -0.081870
   10.000000    2.887381    2.959017    2.995639   -0.085542   -0.135601    0.075140
   10.100000    3.153738    3.285281    3.258230   -0.098629   -0.014522    0.000438
   10.200000    2.978240    3.168890    3.038115    0.019921    0.052211   -0.003671
   10.300000    2.800237    3.288507    3.095622    0.050561    0.041400    0.038438
   10.400000    2.808718    3.144111    2.618272    0.051444    0.311995    0.095564
   10.500000    2.791985    3.094185    2.465681   -0.001732    0.029328    0.140960
   10.600000    2.713986    2.935493    2.710805   -0.082007   -0.031456    0.080873
   10.700000    2.676477    2.793535    2.628737    0.107287    0.014782    0.101445
   10.800000    2.545562    2.768858    2.608934   -0.068098    0.073773    0.027857
   10.900000    2.662681    2.449934    2.483507    0.012474    0.059839    0.094931
   11.000000    2.585909    2.573876    2.523221   -0.225910    0.088870    0.057052
   11.100000    2.283610    2.159854    2.449749   -0.032459    0.051195   -0.002291
   11.200000    2.332466    2.489967    2.642612   -0.113627    0.021343   -0.071188
   11.300000    2.233646    2.264213    2.326615   -0.033662   -0.129526    0.003561
   11.400000    2.313632    2.076692    2.373876    0.000085   -0.071025    0.005614
   11.500000    2.427533    2.175603    2.589339   -0.002708    0.010385   -0.023926
   11.600000    2.011357    2.158657    2.191859    0.164636   -0.000962   -0.035635
   11.700000    2.675363    2.122378    2.380145    0.002560    0.076942   -0.019397
   11.800000    2.330291    2.146555    2.253651   -0.095193    0.071385   -0.085953
   11.900000    2.025396    2.225364    2.001068   -0.017705   -0.006117   -0.058892
   12.000000    2.053706    2.049681    2.071116    0.150500   -0.057145   -0.019048
   12.100000    2.223104    2.157907    2.337039    0.039331   -0.111157   -0.040225
   12.200000    2.114689    2.035384    2.067083    0.134976   -0.121185    0.035389
   12.300000    2.274489    2.031672    2.027087    0.123096    0.078272   -0.007534
   12.400000    2.241539    1.801216    1.873053    0.057550   -0.104440   -0.001077
   12.500000    2.281835    1.970750    1.931043   -0.055213   -0.135031    0.037693
   12.600000    1.978958    1.818107    1.934885    0.043754   -0.070314    0.007355
   12.700000    2.045804    1.856514    2.045894    0.015156   -0.016029   -0.066946
   12.800000    1.936448    2.145478    1.873681    0.049758    0.017531   -0.032997
   12.900000    1.764578    1.861148    1.798274   -0.049494    0.025248   -0.006758
   13.000000    1.983448    2.116769    1.805803   -0.083029    0.054804   -0.076493
   13.100000    1.716345    2.050213    1.643481    0.008136   -0.042503    0.066439
   13.200000    1.976242    1.973164    1.669036    0.036588    0.073816   -0.012213
   13.300000    1.785018    1.948169    1.750894    0.090257    0.079041    0.081025
   13.400000    1.693205    1.811561    1.746328    0.035586    0.062065    0.000412
   13.500000    1.579174    1.805145    1.726566    0.011536    0.139291   -0.086522
   13.600000    1.602880    1.679615    1.652578    0.031289    0.050231   -0.088446
   13.700000    1.704702    1.771018    1.615835    0.000800    0.040068   -0.004624
   13.800000    1.766813    1.784028    1.548624   -0.050007    0.037586   -0.029282
   13.900000    1.528360    1.596210    1.655391    0.033666    0.045582    0.072090
   14.000000    1.553231    1.466375    1.422072   -0.020443    0.165350   -0.018160
   14.100000    1.525753    1.535279    1.522987   -0.006672   -0.022249   -0.039184
   14.200000    1.564616    1.430258    1.547390    0.021886   -0.031351    0.012242
   14.300000    1.458236    1.498103    1.663638   -0.055543   -0.021886    0.042760
   14.400000    1.469365    1.331032    1.411815   -0.013003    0.098073   -0.013152
   14.500000    1.367250    1.221903    1.348599   -0.076538   -0.005774    0.098733
   14.600000    1.336885    1.351581    1.547219    0.051378   -0.018644    0.056272
   14.700000    1.297226    1.268945    1.527971    0.062934    0.027360    0.102013
   15.000000    1.059121    1.163618    1.173114   -0.035465    0.034545   -0.036775
   15.500000    1.022948    1.076211    0.928916   -0.033107   -0.016863   -0.027929
   16.000000    0.888369    1.004120    0.903710   -0.030477   -0.015421    0.027561
   16.500000    0.863498    0.855905    0.938692    0.001580    0.030348   -0.027851
   17.000000    0.773895    0.844651    0.771346    0.006888   -0.012305   -0.036095
   17.500000    0.720933    0.713730    0.838335   -0.022102    0.001126   -0.027006
   18.000000    0.652663    0.653903    0.642416   -0.021738    0.022555    0.019658
   18.500000    0.734439    0.602949    0.651837    0.011155   -0.067641    0.042189
   19.000000    0.682703    0.667773    0.664048    0.012000    0.006703   -0.043761
   19.500000    0.768175    0.731080    0.616874   -0.018431   -0.001900    0.007134
   20.000000    0.619433    0.603144    0.556217   -0.016757    0.010505    0.002742
   20.500000    0.621621    0.623238    0.633455    0.007893   -0.018348    0.004638
   21.000000    0.703925    0.685977    0.738710    0.018684    0.050294   -0.039114
   21.500000    0.872054    0.700331    0.729003   -0.016948   -0.037802   -0.001861
   22.000000    0.932953    0.923599    0.900975   -0.003726    0.051238    0.044220
   22.500000    0.560715    0.604606    0.627169    0.002256    0.032875    0.008692
   23.000000    0.608957    0.599232    0.544146   -0.028291   -0.029435   -0.022051
   23.500000    0.459463    0.507923    0.524228   -0.000743    0.016315   -0.027119
   24.000000    0.383830    0.380414    0.387497   -0.005681    0.012639    0.025460
```

Every transition under 30 eV was moved up by the 0.784 eV that brings the gap to HSE06's, with its dipole kept, and ε₁ was found again. That takes the mean static permittivity from 3.39 to 3.19, with principal values from 3.17 to 3.22.

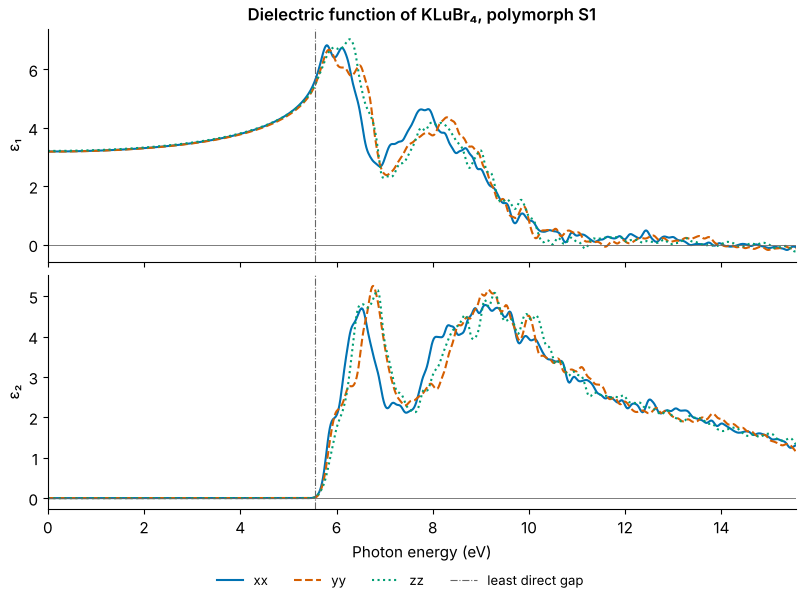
The real (top) and imaginary (bottom) diagonal parts of the dielectric tensor from independent transitions in r²SCAN+rVV10, moved up by 0.78 eV to HSE06's gap, smoothed by 0.05 eV.

The table gives the tensor that results, in the axes above, each value as a mean over 0.02 eV. The complex index is n + ik = √ε, the absorption coefficient is α = 4πk/λ, and the reflectance face on is |(√ε − 1)/(√ε + 1)|². In the table n, k and α are those of the mean of the tensor's diagonal, and R is the mean over its three principal polarisations.

| Energy (eV) | ε₁ xx | ε₁ yy | ε₁ zz | ε₁ xy | ε₁ xz | ε₁ yz | ε₂ xx | ε₂ yy | ε₂ zz | ε₂ xy | ε₂ xz | ε₂ yz | n | k | α (1/µm) | R (%) |
| --- | --- | --- | --- | --- | --- | --- | --- | --- | --- | --- | --- | --- | --- | --- | --- | --- |
| 0.0 | 3.19 | 3.18 | 3.21 | 0.00 | 0.00 | -0.02 | 0.00 | 0.00 | 0.00 | 0.00 | 0.00 | 0.00 | 1.787 | 0.000 | 0.00 | 8.0 |
| 0.5 | 3.19 | 3.19 | 3.21 | 0.00 | 0.00 | -0.02 | 0.00 | 0.00 | 0.00 | 0.00 | 0.00 | 0.00 | 1.789 | 0.000 | 0.00 | 8.0 |
| 1.0 | 3.21 | 3.21 | 3.23 | 0.00 | 0.00 | -0.02 | 0.00 | 0.00 | 0.00 | 0.00 | 0.00 | 0.00 | 1.794 | 0.000 | 0.00 | 8.1 |
| 1.5 | 3.25 | 3.24 | 3.27 | 0.00 | 0.00 | -0.03 | 0.00 | 0.00 | 0.00 | 0.00 | 0.00 | 0.00 | 1.804 | 0.000 | 0.00 | 8.2 |
| 2.0 | 3.30 | 3.30 | 3.32 | 0.01 | 0.00 | -0.03 | 0.00 | 0.00 | 0.00 | 0.00 | 0.00 | 0.00 | 1.818 | 0.000 | 0.00 | 8.4 |
| 2.5 | 3.37 | 3.37 | 3.40 | 0.01 | 0.00 | -0.03 | 0.00 | 0.00 | 0.00 | 0.00 | 0.00 | 0.00 | 1.838 | 0.000 | 0.00 | 8.7 |
| 3.0 | 3.47 | 3.46 | 3.49 | 0.01 | 0.00 | -0.03 | 0.00 | 0.00 | 0.00 | 0.00 | 0.00 | 0.00 | 1.865 | 0.000 | 0.00 | 9.1 |
| 3.5 | 3.61 | 3.59 | 3.63 | 0.01 | 0.00 | -0.04 | 0.00 | 0.00 | 0.00 | 0.00 | 0.00 | 0.00 | 1.900 | 0.000 | 0.00 | 9.6 |
| 4.0 | 3.79 | 3.77 | 3.81 | 0.01 | 0.00 | -0.04 | 0.00 | 0.00 | 0.00 | 0.00 | 0.00 | 0.00 | 1.947 | 0.000 | 0.00 | 10.3 |
| 4.5 | 4.05 | 4.03 | 4.07 | 0.01 | 0.00 | -0.05 | 0.00 | 0.00 | 0.00 | 0.00 | 0.00 | 0.00 | 2.012 | 0.000 | 0.00 | 11.3 |
| 4.6 | 4.12 | 4.09 | 4.13 | 0.02 | 0.00 | -0.06 | 0.00 | 0.00 | 0.00 | 0.00 | 0.00 | 0.00 | 2.029 | 0.000 | 0.00 | 11.5 |
| 4.7 | 4.20 | 4.16 | 4.21 | 0.02 | 0.00 | -0.06 | 0.00 | 0.00 | 0.00 | 0.00 | 0.00 | 0.00 | 2.047 | 0.000 | 0.00 | 11.8 |
| 4.8 | 4.28 | 4.24 | 4.29 | 0.02 | 0.00 | -0.06 | 0.00 | 0.00 | 0.00 | 0.00 | 0.00 | 0.00 | 2.066 | 0.000 | 0.00 | 12.1 |
| 4.9 | 4.37 | 4.33 | 4.37 | 0.02 | 0.00 | -0.07 | 0.00 | 0.00 | 0.00 | 0.00 | 0.00 | 0.00 | 2.088 | 0.000 | 0.00 | 12.4 |
| 5.0 | 4.48 | 4.43 | 4.47 | 0.02 | 0.00 | -0.07 | 0.00 | 0.00 | 0.00 | 0.00 | 0.00 | 0.00 | 2.112 | 0.000 | 0.00 | 12.8 |
| 5.1 | 4.60 | 4.54 | 4.59 | 0.03 | 0.00 | -0.08 | 0.00 | 0.00 | 0.00 | 0.00 | 0.00 | 0.00 | 2.139 | 0.000 | 0.00 | 13.2 |
| 5.2 | 4.74 | 4.67 | 4.72 | 0.03 | -0.01 | -0.09 | 0.00 | 0.00 | 0.00 | 0.00 | 0.00 | 0.00 | 2.170 | 0.000 | 0.00 | 13.6 |
| 5.3 | 4.91 | 4.83 | 4.87 | 0.03 | -0.01 | -0.10 | 0.00 | 0.00 | 0.00 | 0.00 | 0.00 | 0.00 | 2.206 | 0.000 | 0.00 | 14.2 |
| 5.4 | 5.11 | 5.02 | 5.05 | 0.04 | -0.01 | -0.11 | 0.00 | 0.00 | 0.00 | 0.00 | 0.00 | 0.00 | 2.250 | 0.000 | 0.00 | 14.8 |
| 5.5 | 5.39 | 5.26 | 5.29 | 0.05 | -0.02 | -0.13 | 0.00 | 0.00 | 0.00 | 0.00 | 0.00 | 0.00 | 2.306 | 0.000 | 0.00 | 15.6 |
| 5.6 | 5.81 | 5.63 | 5.63 | 0.07 | -0.04 | -0.17 | 0.06 | 0.02 | 0.05 | 0.00 | -0.03 | 0.02 | 2.385 | 0.009 | 0.53 | 16.7 |
| 5.7 | 6.43 | 6.18 | 6.04 | 0.10 | -0.01 | -0.28 | 0.32 | 0.24 | 0.23 | 0.05 | -0.10 | 0.01 | 2.494 | 0.053 | 3.06 | 18.3 |
| 5.8 | 7.01 | 6.71 | 6.53 | 0.06 | 0.03 | -0.34 | 1.22 | 0.82 | 0.58 | 0.06 | -0.07 | -0.13 | 2.603 | 0.168 | 9.88 | 20.0 |
| 5.9 | 6.42 | 6.58 | 6.73 | 0.06 | 0.06 | -0.24 | 1.93 | 1.68 | 1.18 | 0.01 | -0.04 | -0.23 | 2.583 | 0.309 | 18.48 | 20.1 |
| 6.0 | 6.43 | 6.05 | 6.72 | 0.12 | 0.11 | -0.18 | 1.97 | 2.28 | 1.81 | 0.28 | -0.06 | -0.61 | 2.561 | 0.395 | 24.00 | 20.2 |
| 6.1 | 6.90 | 6.06 | 6.71 | -0.07 | 0.01 | 0.05 | 2.50 | 2.33 | 2.02 | 0.19 | 0.04 | -0.51 | 2.598 | 0.439 | 27.16 | 21.0 |
| 6.2 | 6.40 | 6.14 | 6.93 | -0.16 | 0.17 | 0.17 | 3.48 | 2.70 | 2.48 | 0.26 | 0.00 | -0.28 | 2.607 | 0.554 | 34.80 | 21.8 |
| 6.3 | 5.78 | 5.68 | 7.08 | -0.15 | -0.13 | 0.02 | 4.31 | 2.74 | 3.40 | -0.04 | 0.10 | -0.23 | 2.576 | 0.676 | 43.17 | 22.3 |
| 6.4 | 5.22 | 5.90 | 6.77 | 0.35 | 0.06 | 0.25 | 4.39 | 3.04 | 4.44 | -0.05 | 0.13 | -0.35 | 2.561 | 0.772 | 50.11 | 22.9 |
| 6.5 | 4.50 | 6.28 | 5.38 | 0.09 | 0.14 | 0.32 | 4.82 | 3.72 | 4.69 | 0.26 | 0.21 | -0.35 | 2.485 | 0.887 | 58.42 | 23.4 |
| 6.6 | 3.27 | 5.43 | 4.51 | -0.12 | -0.03 | 0.46 | 4.47 | 4.33 | 4.58 | 0.14 | 0.09 | 0.02 | 2.310 | 0.965 | 64.55 | 22.5 |
| 6.7 | 3.03 | 5.17 | 4.45 | 0.03 | -0.10 | 0.47 | 3.83 | 5.12 | 4.45 | 0.32 | 0.01 | 0.03 | 2.276 | 0.981 | 66.61 | 22.1 |
| 6.8 | 2.81 | 3.52 | 4.06 | -0.38 | -0.16 | 0.05 | 3.31 | 5.12 | 5.11 | 0.04 | -0.14 | -0.28 | 2.139 | 1.055 | 72.71 | 21.8 |
| 6.9 | 2.52 | 2.62 | 2.23 | -0.20 | 0.06 | 0.21 | 2.95 | 4.60 | 5.37 | -0.04 | 0.07 | 0.23 | 1.926 | 1.118 | 78.20 | 21.3 |
| 7.0 | 2.89 | 2.40 | 2.36 | -0.22 | -0.01 | 0.09 | 2.27 | 3.88 | 3.77 | -0.06 | 0.01 | 0.06 | 1.834 | 0.901 | 63.93 | 17.2 |
| 7.1 | 3.45 | 2.46 | 2.31 | -0.04 | -0.22 | 0.15 | 2.18 | 3.03 | 3.44 | -0.21 | 0.19 | 0.25 | 1.832 | 0.787 | 56.61 | 15.6 |
| 7.2 | 3.35 | 2.55 | 2.33 | -0.04 | -0.08 | 0.00 | 2.33 | 2.63 | 2.75 | -0.08 | -0.21 | 0.14 | 1.803 | 0.714 | 52.08 | 14.0 |
| 7.3 | 3.62 | 2.90 | 2.88 | -0.07 | 0.08 | -0.06 | 2.25 | 2.40 | 2.57 | -0.07 | -0.18 | 0.13 | 1.883 | 0.639 | 47.27 | 13.7 |
| 7.4 | 3.56 | 3.10 | 2.72 | 0.01 | 0.19 | -0.03 | 2.07 | 2.28 | 2.46 | 0.04 | 0.02 | 0.01 | 1.870 | 0.607 | 45.54 | 13.2 |
| 7.5 | 3.97 | 3.50 | 3.10 | -0.01 | 0.07 | -0.05 | 2.14 | 2.36 | 2.16 | -0.03 | 0.12 | 0.09 | 1.960 | 0.566 | 43.06 | 13.7 |
| 7.6 | 4.21 | 3.46 | 3.36 | -0.10 | -0.07 | -0.13 | 2.13 | 2.42 | 2.17 | 0.08 | 0.06 | -0.01 | 1.998 | 0.561 | 43.18 | 14.2 |
| 7.7 | 4.62 | 3.67 | 3.88 | -0.04 | -0.15 | -0.18 | 2.56 | 2.67 | 2.20 | 0.00 | 0.07 | 0.03 | 2.098 | 0.590 | 46.03 | 15.7 |
| 7.8 | 4.67 | 3.84 | 3.98 | -0.08 | -0.08 | -0.11 | 3.02 | 2.60 | 2.95 | -0.12 | -0.31 | -0.30 | 2.146 | 0.665 | 52.60 | 16.9 |
| 7.9 | 4.83 | 3.96 | 4.11 | -0.03 | 0.05 | -0.08 | 3.19 | 2.71 | 2.49 | 0.05 | 0.19 | -0.14 | 2.171 | 0.644 | 51.59 | 17.0 |
| 8.0 | 4.42 | 3.67 | 4.16 | 0.07 | -0.25 | 0.11 | 3.95 | 2.76 | 3.02 | -0.24 | 0.00 | -0.15 | 2.156 | 0.752 | 61.01 | 18.0 |
| 8.1 | 3.91 | 3.93 | 4.05 | -0.08 | 0.16 | 0.23 | 3.80 | 2.46 | 3.12 | -0.14 | -0.14 | -0.19 | 2.123 | 0.736 | 60.45 | 17.6 |
| 8.2 | 3.61 | 4.10 | 4.14 | 0.00 | 0.23 | 0.33 | 3.88 | 3.13 | 3.61 | -0.08 | -0.20 | -0.18 | 2.151 | 0.823 | 68.41 | 19.0 |
| 8.3 | 3.63 | 4.47 | 4.08 | 0.20 | 0.11 | 0.02 | 4.55 | 3.53 | 3.88 | -0.30 | 0.13 | 0.17 | 2.208 | 0.903 | 75.94 | 20.6 |
| 8.4 | 3.51 | 4.18 | 3.77 | 0.07 | -0.22 | -0.13 | 4.08 | 3.73 | 4.01 | 0.10 | -0.18 | 0.04 | 2.157 | 0.913 | 77.76 | 20.2 |
| 8.5 | 2.97 | 4.10 | 3.44 | 0.22 | 0.00 | 0.07 | 3.92 | 4.50 | 4.29 | -0.09 | 0.21 | -0.35 | 2.122 | 0.999 | 86.06 | 21.0 |
| 8.6 | 3.11 | 3.68 | 3.29 | -0.14 | 0.06 | 0.07 | 4.03 | 3.98 | 4.22 | 0.07 | 0.06 | 0.27 | 2.079 | 0.980 | 85.46 | 20.4 |
| 8.7 | 3.69 | 3.54 | 2.94 | -0.16 | 0.23 | 0.25 | 4.41 | 4.61 | 4.53 | 0.07 | -0.01 | 0.16 | 2.126 | 1.063 | 93.72 | 22.1 |
| 8.8 | 3.12 | 3.46 | 2.78 | 0.26 | 0.29 | 0.09 | 4.35 | 4.09 | 3.50 | 0.11 | 0.10 | 0.16 | 2.023 | 0.985 | 87.84 | 19.9 |
| 8.9 | 2.50 | 2.95 | 2.95 | -0.21 | 0.05 | -0.08 | 5.00 | 4.60 | 3.92 | 0.26 | 0.27 | 0.24 | 2.013 | 1.119 | 100.97 | 22.1 |
| 9.0 | 2.76 | 2.88 | 3.24 | -0.05 | -0.03 | -0.09 | 4.62 | 5.36 | 4.32 | -0.14 | -0.09 | -0.10 | 2.070 | 1.151 | 105.02 | 23.0 |
| 9.1 | 2.25 | 2.81 | 2.21 | -0.12 | -0.19 | -0.09 | 4.70 | 4.55 | 4.90 | 0.32 | -0.13 | 0.16 | 1.966 | 1.200 | 110.68 | 23.2 |
| 9.2 | 1.79 | 1.86 | 2.55 | -0.23 | -0.03 | -0.27 | 4.60 | 5.04 | 4.75 | -0.22 | 0.12 | -0.25 | 1.909 | 1.257 | 117.17 | 24.0 |
| 9.3 | 1.87 | 1.70 | 1.84 | 0.47 | -0.27 | -0.10 | 4.66 | 5.28 | 5.07 | 0.01 | -0.31 | -0.21 | 1.886 | 1.326 | 124.97 | 25.3 |
| 9.4 | 1.56 | 1.51 | 1.36 | -0.02 | 0.08 | -0.07 | 4.86 | 4.50 | 4.70 | -0.10 | -0.13 | 0.12 | 1.788 | 1.311 | 124.90 | 24.6 |
| 9.5 | 1.45 | 1.64 | 1.51 | -0.15 | -0.13 | -0.14 | 4.33 | 4.82 | 4.36 | 0.20 | 0.02 | -0.38 | 1.774 | 1.270 | 122.31 | 23.7 |
| 9.6 | 1.32 | 0.81 | 1.51 | -0.14 | 0.13 | 0.25 | 4.84 | 4.45 | 4.55 | -0.15 | -0.09 | 0.04 | 1.729 | 1.333 | 129.71 | 25.2 |
| 9.7 | 0.70 | 0.86 | 1.09 | 0.08 | -0.24 | -0.03 | 4.33 | 4.46 | 4.51 | -0.13 | 0.03 | 0.17 | 1.644 | 1.348 | 132.58 | 25.4 |
| 9.8 | 1.08 | 1.13 | 1.61 | 0.12 | -0.04 | -0.02 | 3.68 | 3.84 | 3.93 | -0.10 | -0.12 | -0.06 | 1.627 | 1.173 | 116.54 | 21.4 |
| 9.9 | 1.13 | 1.41 | 1.33 | -0.05 | 0.02 | 0.22 | 3.97 | 4.10 | 4.52 | 0.25 | -0.13 | -0.04 | 1.686 | 1.245 | 124.94 | 23.0 |
| 10.0 | 0.75 | 0.68 | 0.76 | -0.13 | 0.21 | -0.05 | 3.86 | 4.80 | 4.57 | -0.19 | -0.05 | 0.03 | 1.613 | 1.367 | 138.59 | 25.8 |
| 10.1 | 0.87 | 0.15 | 1.05 | -0.04 | 0.05 | -0.08 | 3.91 | 4.17 | 4.45 | -0.04 | 0.00 | -0.22 | 1.569 | 1.331 | 136.26 | 25.2 |
| 10.2 | 0.46 | 0.24 | 0.37 | 0.01 | 0.09 | 0.11 | 3.83 | 3.47 | 4.44 | -0.12 | 0.06 | -0.11 | 1.463 | 1.337 | 138.18 | 25.4 |
| 10.3 | 0.47 | 0.51 | -0.01 | -0.03 | 0.17 | 0.18 | 3.60 | 3.63 | 3.82 | -0.14 | 0.12 | -0.11 | 1.417 | 1.299 | 135.59 | 24.8 |
| 10.4 | 0.52 | 0.67 | 0.33 | 0.09 | -0.11 | 0.09 | 3.35 | 3.51 | 3.75 | -0.24 | 0.08 | 0.11 | 1.429 | 1.238 | 130.53 | 23.1 |
| 10.5 | 0.40 | 0.45 | -0.10 | -0.04 | -0.08 | -0.13 | 3.53 | 3.28 | 3.54 | -0.02 | -0.05 | 0.08 | 1.362 | 1.266 | 134.78 | 24.2 |
| 10.6 | 0.43 | 0.63 | 0.40 | -0.01 | -0.03 | -0.05 | 3.45 | 3.81 | 3.47 | -0.14 | -0.06 | -0.17 | 1.431 | 1.250 | 134.25 | 23.4 |
| 10.7 | 0.27 | 0.33 | 0.08 | -0.05 | 0.07 | 0.09 | 3.56 | 3.01 | 3.45 | -0.04 | -0.10 | 0.03 | 1.337 | 1.249 | 135.50 | 23.8 |
| 10.8 | 0.06 | 0.53 | 0.11 | 0.12 | 0.10 | 0.01 | 2.82 | 3.00 | 2.91 | -0.01 | 0.07 | -0.11 | 1.256 | 1.159 | 126.84 | 22.0 |
| 10.9 | 0.50 | 0.38 | 0.25 | 0.17 | 0.14 | 0.01 | 3.17 | 3.22 | 3.20 | -0.04 | 0.01 | -0.08 | 1.341 | 1.192 | 131.72 | 22.3 |
| 11.0 | 0.22 | 0.37 | 0.05 | 0.03 | 0.10 | 0.12 | 2.83 | 3.08 | 2.95 | 0.02 | 0.04 | -0.03 | 1.259 | 1.173 | 130.75 | 22.3 |
| 11.1 | 0.36 | 0.25 | -0.05 | 0.03 | 0.03 | 0.15 | 2.93 | 3.51 | 3.13 | 0.01 | 0.05 | 0.05 | 1.300 | 1.227 | 138.04 | 23.5 |
| 11.2 | 0.32 | 0.01 | -0.18 | -0.11 | 0.03 | -0.08 | 3.05 | 3.06 | 2.53 | -0.03 | 0.12 | 0.23 | 1.211 | 1.190 | 135.08 | 23.3 |
| 11.3 | 0.16 | 0.00 | 0.26 | 0.00 | -0.03 | 0.02 | 2.95 | 3.12 | 2.52 | -0.02 | 0.09 | 0.03 | 1.226 | 1.167 | 133.65 | 22.3 |
| 11.4 | 0.05 | 0.14 | 0.06 | 0.07 | 0.02 | 0.09 | 2.52 | 2.73 | 2.44 | -0.07 | 0.06 | 0.04 | 1.152 | 1.114 | 128.72 | 21.6 |
| 11.5 | 0.15 | 0.06 | 0.14 | -0.15 | -0.03 | 0.01 | 2.72 | 2.87 | 2.55 | -0.02 | 0.07 | 0.04 | 1.191 | 1.140 | 132.84 | 21.9 |
| 11.6 | 0.23 | -0.21 | 0.24 | 0.02 | -0.07 | 0.11 | 2.40 | 2.50 | 2.55 | -0.07 | -0.01 | 0.11 | 1.134 | 1.095 | 128.70 | 21.3 |
| 11.7 | 0.09 | 0.07 | 0.22 | -0.03 | -0.15 | -0.02 | 2.46 | 2.38 | 2.39 | -0.03 | -0.04 | 0.04 | 1.127 | 1.069 | 126.77 | 20.5 |
| 11.8 | 0.13 | 0.06 | 0.29 | 0.09 | 0.03 | -0.13 | 2.41 | 2.54 | 2.46 | -0.17 | 0.09 | 0.00 | 1.147 | 1.076 | 128.73 | 20.5 |
| 11.9 | 0.44 | 0.15 | 0.29 | 0.04 | -0.03 | -0.01 | 2.47 | 2.14 | 2.45 | -0.10 | -0.05 | 0.08 | 1.154 | 1.019 | 122.93 | 18.8 |
| 12.0 | 0.06 | 0.05 | 0.05 | 0.05 | -0.01 | -0.08 | 2.24 | 2.36 | 2.61 | -0.14 | -0.08 | 0.01 | 1.108 | 1.084 | 131.86 | 21.1 |
| 12.1 | 0.47 | 0.02 | 0.22 | 0.17 | -0.02 | -0.04 | 2.27 | 2.20 | 2.36 | -0.02 | 0.02 | -0.10 | 1.125 | 1.014 | 124.34 | 19.0 |
| 12.2 | 0.27 | 0.15 | 0.12 | 0.10 | -0.03 | 0.05 | 2.31 | 2.13 | 2.33 | 0.04 | -0.01 | -0.05 | 1.106 | 1.021 | 126.29 | 19.3 |
| 12.3 | 0.08 | 0.25 | 0.11 | 0.05 | -0.03 | -0.02 | 2.26 | 2.16 | 2.46 | -0.01 | -0.04 | 0.00 | 1.105 | 1.037 | 129.24 | 19.7 |
| 12.4 | 0.54 | 0.24 | 0.12 | 0.01 | 0.02 | 0.10 | 2.08 | 2.22 | 2.25 | 0.16 | 0.00 | 0.00 | 1.119 | 0.976 | 122.69 | 17.8 |
| 12.5 | 0.29 | 0.28 | 0.10 | -0.02 | -0.10 | 0.02 | 2.65 | 2.16 | 2.37 | 0.01 | 0.01 | 0.08 | 1.146 | 1.043 | 132.19 | 19.5 |
| 12.6 | 0.20 | 0.36 | 0.11 | 0.10 | 0.01 | -0.01 | 2.42 | 2.14 | 2.26 | -0.04 | -0.08 | 0.09 | 1.120 | 1.015 | 129.67 | 18.9 |
| 12.7 | 0.16 | 0.04 | 0.10 | 0.14 | -0.03 | -0.09 | 2.02 | 2.13 | 2.10 | 0.01 | -0.04 | 0.00 | 1.045 | 0.996 | 128.19 | 19.3 |
| 12.8 | 0.32 | 0.32 | 0.21 | 0.03 | 0.00 | -0.07 | 2.11 | 2.12 | 2.12 | 0.12 | 0.00 | -0.09 | 1.100 | 0.963 | 124.87 | 17.6 |
| 12.9 | 0.20 | 0.07 | -0.03 | 0.08 | 0.01 | -0.04 | 2.21 | 2.14 | 2.16 | 0.06 | 0.00 | -0.15 | 1.062 | 1.023 | 133.71 | 19.9 |
| 13.0 | 0.33 | 0.10 | 0.02 | -0.05 | -0.10 | 0.11 | 2.19 | 2.02 | 2.00 | 0.10 | 0.00 | -0.11 | 1.055 | 0.981 | 129.27 | 18.7 |
| 13.1 | 0.07 | 0.12 | 0.01 | -0.05 | 0.04 | -0.03 | 2.20 | 2.07 | 2.00 | 0.10 | -0.01 | 0.04 | 1.038 | 1.006 | 133.59 | 19.6 |
| 13.2 | 0.12 | 0.21 | 0.17 | -0.06 | 0.01 | -0.07 | 2.23 | 1.86 | 1.89 | 0.02 | 0.07 | -0.16 | 1.040 | 0.958 | 128.15 | 18.1 |
| 13.3 | 0.02 | 0.25 | 0.30 | -0.04 | -0.04 | 0.11 | 2.19 | 2.00 | 1.99 | -0.06 | 0.04 | -0.11 | 1.062 | 0.968 | 130.55 | 18.1 |
| 13.4 | -0.03 | 0.23 | 0.06 | -0.09 | -0.02 | 0.13 | 1.97 | 1.79 | 1.93 | 0.00 | 0.02 | -0.06 | 0.996 | 0.951 | 129.15 | 18.5 |
| 13.5 | -0.04 | 0.25 | 0.06 | 0.00 | -0.03 | 0.11 | 1.98 | 1.87 | 2.06 | 0.02 | -0.08 | -0.04 | 1.015 | 0.970 | 132.68 | 18.8 |
| 13.6 | 0.03 | 0.20 | 0.07 | -0.03 | 0.04 | 0.04 | 1.97 | 2.13 | 1.95 | 0.03 | -0.03 | -0.05 | 1.029 | 0.979 | 134.89 | 18.9 |
| 13.7 | 0.09 | 0.27 | -0.01 | -0.02 | 0.02 | 0.15 | 1.80 | 1.89 | 1.82 | -0.05 | 0.02 | 0.05 | 0.989 | 0.927 | 128.72 | 18.0 |
| 13.8 | 0.03 | 0.20 | 0.03 | 0.06 | 0.00 | 0.03 | 2.00 | 2.18 | 1.90 | -0.06 | -0.09 | 0.07 | 1.028 | 0.986 | 137.95 | 19.2 |
| 13.9 | -0.01 | -0.04 | -0.05 | 0.09 | -0.01 | 0.11 | 1.68 | 1.97 | 1.63 | 0.05 | 0.02 | -0.02 | 0.928 | 0.947 | 133.42 | 19.6 |
| 14.0 | -0.01 | 0.01 | -0.01 | 0.00 | 0.01 | 0.07 | 1.90 | 1.98 | 1.62 | 0.02 | -0.01 | 0.05 | 0.957 | 0.958 | 135.99 | 19.4 |
| 14.1 | -0.06 | -0.13 | 0.05 | 0.01 | -0.02 | 0.07 | 1.76 | 1.85 | 1.65 | 0.06 | 0.03 | 0.09 | 0.924 | 0.949 | 135.63 | 19.7 |
| 14.2 | -0.10 | 0.01 | 0.04 | -0.03 | 0.01 | 0.11 | 1.69 | 1.86 | 1.75 | 0.08 | 0.08 | 0.10 | 0.936 | 0.944 | 135.92 | 19.4 |
| 14.3 | -0.05 | -0.11 | 0.02 | -0.07 | -0.05 | -0.02 | 1.58 | 1.83 | 1.79 | -0.06 | -0.08 | 0.12 | 0.919 | 0.944 | 136.79 | 19.7 |
| 14.4 | 0.01 | -0.02 | -0.07 | 0.02 | 0.01 | -0.02 | 1.62 | 1.71 | 1.64 | 0.06 | -0.10 | 0.04 | 0.904 | 0.917 | 133.84 | 19.1 |
| 14.5 | -0.01 | -0.22 | -0.05 | -0.10 | 0.05 | 0.03 | 1.68 | 1.67 | 1.58 | -0.02 | 0.00 | 0.08 | 0.881 | 0.933 | 137.05 | 20.1 |
| 14.6 | -0.12 | -0.09 | 0.08 | -0.08 | 0.05 | -0.03 | 1.69 | 1.74 | 1.56 | -0.08 | -0.02 | 0.00 | 0.900 | 0.924 | 136.72 | 19.4 |
| 14.7 | 0.07 | -0.18 | -0.02 | -0.09 | 0.00 | 0.08 | 1.57 | 1.53 | 1.59 | -0.02 | 0.06 | 0.07 | 0.873 | 0.896 | 133.56 | 19.2 |
| 14.8 | 0.00 | -0.03 | 0.10 | 0.04 | 0.09 | -0.05 | 1.60 | 1.53 | 1.48 | 0.00 | 0.06 | 0.17 | 0.884 | 0.870 | 130.45 | 17.9 |
| 14.9 | -0.05 | -0.07 | 0.15 | 0.06 | 0.06 | -0.06 | 1.55 | 1.62 | 1.60 | 0.01 | 0.01 | 0.00 | 0.894 | 0.890 | 134.34 | 18.4 |
| 15.0 | -0.18 | -0.20 | 0.04 | -0.01 | 0.07 | 0.00 | 1.45 | 1.36 | 1.54 | 0.03 | 0.04 | 0.01 | 0.819 | 0.886 | 134.63 | 20.2 |
| 15.1 | -0.07 | -0.20 | -0.22 | -0.03 | 0.02 | -0.01 | 1.45 | 1.43 | 1.50 | -0.04 | 0.05 | -0.06 | 0.809 | 0.903 | 138.27 | 20.9 |
| 15.2 | -0.14 | -0.13 | -0.08 | -0.02 | -0.05 | -0.02 | 1.49 | 1.36 | 1.45 | -0.02 | -0.04 | 0.09 | 0.813 | 0.881 | 135.79 | 20.0 |
| 15.3 | -0.08 | -0.01 | -0.02 | 0.02 | 0.02 | -0.03 | 1.46 | 1.28 | 1.41 | -0.01 | 0.11 | 0.02 | 0.820 | 0.842 | 130.61 | 18.5 |
| 15.4 | -0.23 | -0.13 | -0.09 | 0.03 | -0.02 | -0.01 | 1.22 | 1.32 | 1.49 | 0.05 | 0.06 | -0.02 | 0.775 | 0.865 | 135.02 | 20.7 |
| 15.5 | -0.03 | -0.17 | -0.30 | -0.11 | -0.08 | 0.01 | 1.30 | 1.23 | 1.40 | -0.03 | 0.08 | 0.04 | 0.759 | 0.864 | 135.79 | 21.0 |
| 16.0 | 0.02 | 0.02 | -0.16 | 0.02 | -0.05 | 0.00 | 1.17 | 1.18 | 1.21 | 0.01 | -0.05 | 0.01 | 0.757 | 0.782 | 126.86 | 18.2 |
| 16.5 | -0.06 | 0.13 | 0.09 | 0.01 | -0.01 | 0.01 | 0.87 | 1.04 | 0.87 | 0.06 | -0.03 | 0.05 | 0.700 | 0.662 | 110.66 | 16.1 |
| 17.0 | 0.13 | 0.10 | 0.18 | -0.01 | 0.00 | -0.04 | 0.87 | 0.93 | 0.90 | 0.01 | 0.00 | 0.05 | 0.724 | 0.621 | 107.06 | 13.8 |
| 17.5 | 0.22 | 0.25 | 0.21 | -0.01 | 0.04 | 0.04 | 0.81 | 0.78 | 0.75 | -0.04 | 0.02 | -0.02 | 0.721 | 0.541 | 96.00 | 11.5 |
| 18.0 | 0.21 | 0.20 | 0.25 | -0.03 | 0.01 | 0.03 | 0.71 | 0.76 | 0.81 | 0.00 | 0.03 | 0.03 | 0.712 | 0.536 | 97.84 | 11.6 |
| 18.5 | 0.33 | 0.20 | 0.21 | -0.01 | 0.00 | 0.02 | 0.65 | 0.68 | 0.69 | -0.01 | 0.02 | 0.01 | 0.694 | 0.485 | 90.87 | 10.6 |
| 19.0 | 0.34 | 0.33 | 0.33 | 0.04 | 0.02 | -0.01 | 0.66 | 0.60 | 0.69 | 0.01 | 0.03 | 0.00 | 0.729 | 0.446 | 85.89 | 8.6 |
| 19.5 | 0.46 | 0.40 | 0.34 | 0.01 | -0.01 | 0.01 | 0.72 | 0.68 | 0.69 | 0.01 | -0.01 | 0.00 | 0.777 | 0.449 | 88.72 | 7.5 |
| 20.0 | 0.48 | 0.45 | 0.40 | -0.04 | 0.03 | 0.03 | 0.75 | 0.68 | 0.65 | 0.02 | 0.02 | 0.01 | 0.796 | 0.436 | 88.31 | 6.8 |
| 20.5 | 0.40 | 0.42 | 0.45 | 0.02 | -0.01 | 0.00 | 0.57 | 0.64 | 0.51 | -0.02 | 0.00 | 0.01 | 0.753 | 0.382 | 79.36 | 6.4 |
| 21.0 | 0.47 | 0.45 | 0.48 | 0.01 | 0.01 | -0.05 | 0.65 | 0.63 | 0.59 | -0.03 | 0.01 | 0.03 | 0.790 | 0.394 | 83.83 | 5.9 |
| 21.5 | 0.61 | 0.53 | 0.61 | 0.04 | -0.02 | -0.01 | 0.64 | 0.62 | 0.67 | 0.01 | -0.02 | -0.05 | 0.853 | 0.379 | 82.56 | 4.7 |
| 22.0 | 0.57 | 0.53 | 0.62 | -0.02 | 0.07 | 0.01 | 0.79 | 0.74 | 0.81 | 0.00 | 0.01 | -0.07 | 0.878 | 0.445 | 99.19 | 5.8 |
| 22.5 | 0.40 | 0.41 | 0.34 | 0.06 | -0.06 | 0.06 | 1.13 | 0.74 | 0.90 | 0.05 | -0.03 | 0.01 | 0.831 | 0.556 | 126.90 | 9.3 |
| 23.0 | 0.03 | 0.24 | 0.18 | -0.02 | -0.02 | 0.01 | 0.87 | 0.85 | 0.73 | -0.05 | -0.02 | 0.03 | 0.702 | 0.583 | 135.96 | 13.4 |
| 23.5 | 0.14 | 0.14 | 0.16 | -0.04 | 0.00 | -0.03 | 0.62 | 0.69 | 0.67 | -0.02 | 0.01 | -0.02 | 0.641 | 0.515 | 122.68 | 13.4 |
| 24.0 | 0.18 | 0.22 | 0.23 | 0.02 | -0.01 | 0.05 | 0.48 | 0.54 | 0.50 | 0.02 | 0.01 | 0.02 | 0.615 | 0.411 | 100.10 | 11.5 |
| 24.5 | 0.18 | 0.15 | 0.14 | -0.01 | 0.03 | -0.02 | 0.46 | 0.53 | 0.46 | -0.02 | 0.02 | -0.01 | 0.577 | 0.418 | 103.72 | 13.4 |
| 25.0 | 0.22 | 0.21 | 0.22 | 0.03 | -0.01 | 0.01 | 0.36 | 0.36 | 0.37 | -0.01 | 0.02 | -0.02 | 0.566 | 0.321 | 81.42 | 11.4 |

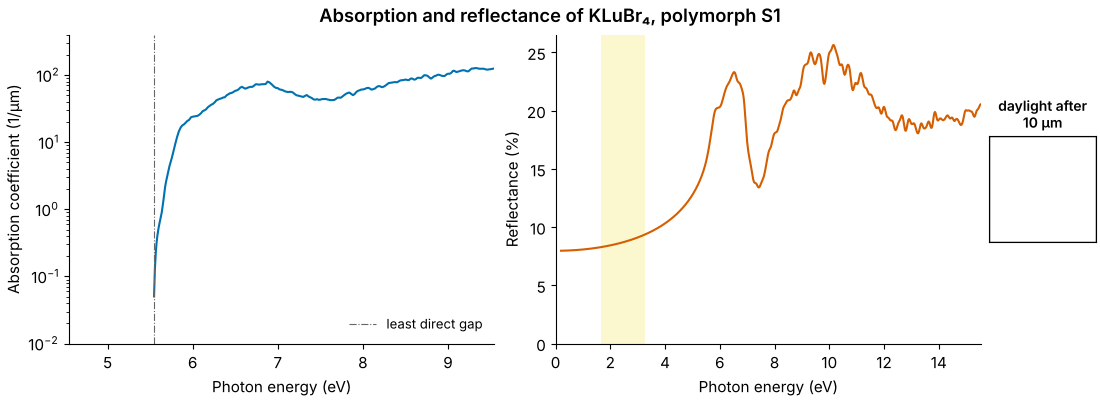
The absorption coefficient of the mean permittivity (left), and the reflectance face on as a mean over polarisations, smoothed by 0.05 eV (middle), moved up by 0.78 eV to HSE06's gap. Yellow marks the visible range. The square is the colour of daylight after 10 µm of the crystal, with no loss to reflection.

Daylight that has passed 10 µm of the crystal has the CIELAB coordinates L* 100, a* 0, b* 0, which is colourless. With no shift it has L* 100, a* 0, b* 0, which is colourless. Daylight and the eye are the CIE's standards, D65 and the observer of 1931.

These are the most prominent peaks of the mean ε₂ between bands below 16 eV, after smoothing by 0.1 eV. The shares are those of the transitions within 0.25 eV of each, by the shells on which they start and end.

| Energy (eV) | ε₂ | Largest shares |
| --- | --- | --- |
| 6.68 | 4.52 | Br p → Lu d 73% and Br p → Br p 8% |
| 9.20 | 4.88 | Br p → Lu d 35%, Br p → Br p 12% and Br p → K d 10% |

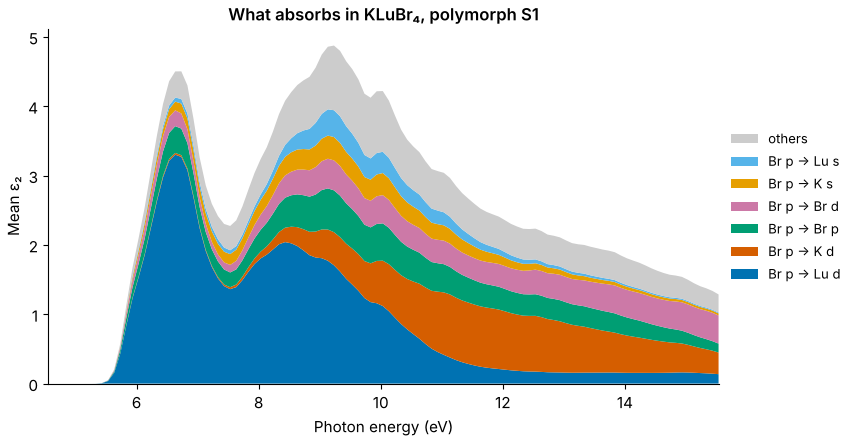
The mean ε₂, moved up by 0.78 eV to HSE06's gap, smoothed by 0.1 eV and split by the shells on which its transitions start and end. The shares are those at the coarser mesh's points, by the states' weights in the atoms' spheres.

#### Energy loss and films

A fast electron loses energy in proportion to −Im(1/ε), which peaks at a plasmon, where ε₁ passes through zero. A peak at which ε₁ stays far from zero comes from transitions between bands, and the main plasmon can lie above the range shown. Local fields, which are left out, move such peaks, and transitions above 30 eV count here only by their static part. The curve is highest near the end of its range, and isn't reliable there, since local fields can damp such a rise strongly and the calculated bands are running out.

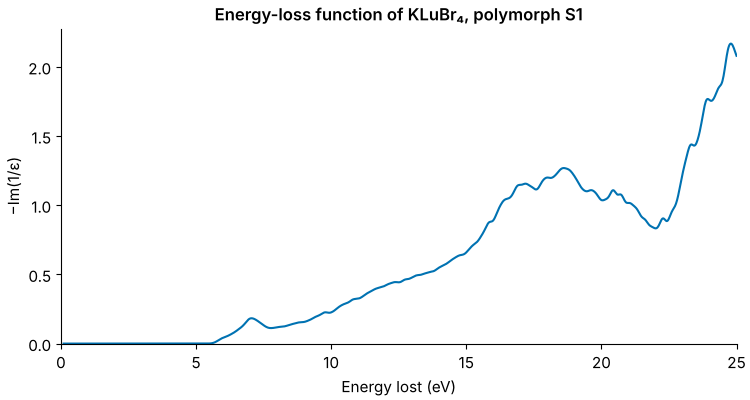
The loss function of the mean permittivity, as fast electrons would see it at small angles, moved up by 0.78 eV to HSE06's gap, smoothed by 0.1 eV.

| Peak (eV) | −Im(1/ε) | ε₁ there | ε₂ there |
| --- | --- | --- | --- |
| 18.60 | 1.27 | 0.25 | 0.68 |

A free-standing film of thickness d passes the share |(1 − r²) e^(iδ) / (1 − r² e^(2iδ))|² of the light, with r = (√ε − 1)/(√ε + 1) and δ = 2π √ε d/λ. The table gives it in %, for the mean permittivity.

| Wavelength (nm) | 50 nm | 200 nm | 1000 nm |
| --- | --- | --- | --- |
| 193 | 4.7 | 0.0 | 0.0 |
| 248 | 88.0 | 62.0 | 99.4 |
| 355 | 68.2 | 92.2 | 76.3 |
| 405 | 69.5 | 91.2 | 84.0 |
| 486 | 73.4 | 70.4 | 71.5 |
| 589 | 78.3 | 84.3 | 88.9 |
| 656 | 81.1 | 95.9 | 71.7 |
| 1064 | 91.0 | 78.2 | 75.1 |
| 1550 | 95.4 | 72.7 | 79.2 |
| 2500 | 98.2 | 81.2 | 73.5 |

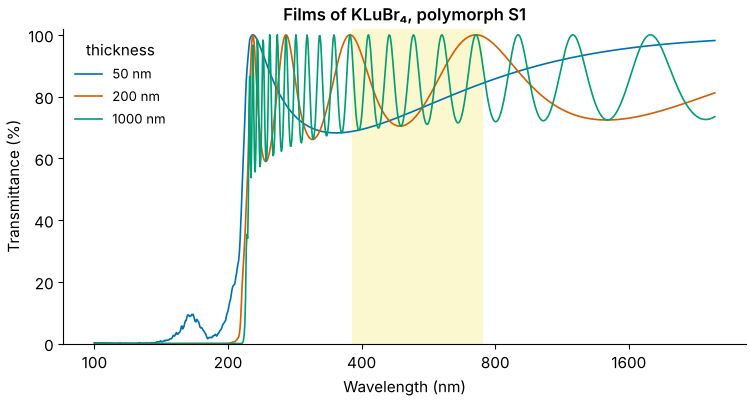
The transmittance of free-standing films of fine grains, with their interference fringes, moved up by 0.78 eV to HSE06's gap. Yellow marks the visible range.

#### Refractive index

Under the gap the principal indices are the roots of the tensor's eigenvalues, and the birefringence is the greatest less the least. The lattice's part, which lowers the index in the infrared, is left out.

| Wavelength (nm) | Least | Middle | Greatest | Mean | Birefringence |
| --- | --- | --- | --- | --- | --- |
| 248 | 2.091 | 2.115 | 2.129 | 2.112 | 0.038 |
| 355 | 1.889 | 1.898 | 1.910 | 1.899 | 0.021 |
| 405 | 1.859 | 1.868 | 1.878 | 1.868 | 0.019 |
| 486 | 1.832 | 1.840 | 1.850 | 1.841 | 0.018 |
| 589 | 1.814 | 1.821 | 1.831 | 1.822 | 0.017 |
| 656 | 1.807 | 1.814 | 1.824 | 1.815 | 0.016 |
| 1064 | 1.790 | 1.796 | 1.805 | 1.797 | 0.016 |
| 1550 | 1.784 | 1.790 | 1.800 | 1.791 | 0.015 |
| 2500 | 1.782 | 1.787 | 1.797 | 1.788 | 0.015 |
| 5000 | 1.780 | 1.786 | 1.795 | 1.787 | 0.015 |

The Abbe number is (n₅₈₉ − 1)/(n₄₈₆ − n₆₅₆) = 0.8222/0.02574 = 32. Infrared phonons and excitons, which are missing, would both lower it.

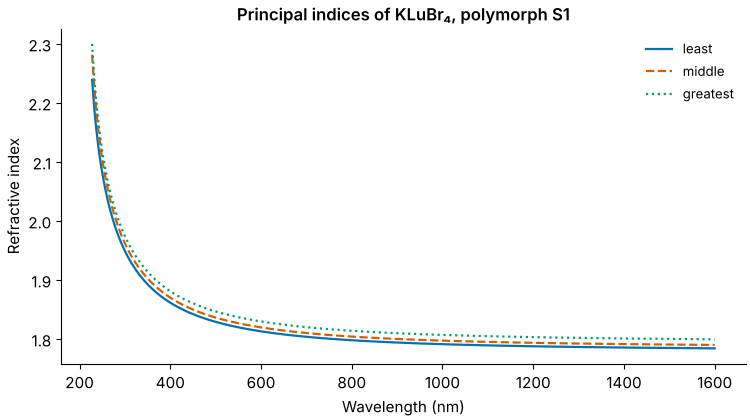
The three principal refractive indices where the crystal doesn't absorb by direct transitions, moved up by 0.78 eV to HSE06's gap. The lattice's part is left out.

Up to 4.16 eV the mean permittivity fits Sellmeier's form n² = 1.7440 + 1.4485 λ²/(λ² − 0.02803), with λ in µm, and misses by 4.0e-04 as a root mean square. From it come the group index, n − λ dn/dλ, and the dispersion of the group velocity, λ³/(2πc²) d²n/dλ². The lattice's part, which turns the dispersion negative in the infrared, is left out.

| Wavelength (nm) | Index | Group index | Dispersion (fs²/mm) |
| --- | --- | --- | --- |
| 355 | 1.899 | 2.180 | 705 |
| 405 | 1.868 | 2.061 | 514 |
| 486 | 1.841 | 1.961 | 359 |
| 589 | 1.822 | 1.898 | 262 |
| 656 | 1.815 | 1.874 | 224 |
| 1064 | 1.797 | 1.818 | 122 |
| 1550 | 1.792 | 1.801 | 81 |
| 2500 | 1.789 | 1.792 | 49 |

#### Excitons

The gap is indirect, so this is the exciton between the two band edges, and not the one that light makes directly. The band structure's run gave the edges' curvatures along x, y and z, as inverse masses in units of the free electron's: 0.934, 0.273, 0.136 for holes and 0.672, 0.126, 0.241 for electrons. Their means are 0.448 and 0.346, so the reduced mass is μ = 1/(0.448 + 0.346) = 1.259. With the electronic permittivity ε = 3.19, the hydrogen model binds an exciton by 13.606 eV × μ/ε² = 1682 meV, at a radius of 0.529 Å × ε/μ = 1.3 Å. That radius is under 8 Å, the least at which the model is trusted here, so the number only says that the exciton is tightly bound.

#### Error bars

Each value was found again from the coarser mesh's spectrum, and with the gap raised by its own error bar. Its error bar is the root of the sum of the two changes' squares. That covers the sampling of the Brillouin zone alone, and not along a₂ and a₃, where both meshes have the same count. The last column has each value with r²SCAN+rVV10's own gap, and so shows how much it hangs on the functional. Neither covers excitons, local fields or the lattice's motion.

|  | Finer mesh | Coarser mesh | Gap raised by its error bar | ± | With no shift |
| --- | --- | --- | --- | --- | --- |
| Mean electronic permittivity after the shift | 3.192 | 3.199 | 3.191 | 0.007 | 3.390 |
| Least principal permittivity | 3.167 | 3.165 | 3.167 | 0.002 | 3.361 |
| Greatest principal permittivity | 3.221 | 3.221 | 3.221 | 0.001 | 3.423 |
| Mean index at 589 nm | 1.8222 | 1.8244 | 1.8219 | 0.0023 | 1.8894 |
| Birefringence at 589 nm without local fields | 0.0168 | 0.0173 | 0.0168 | 0.0005 | 0.0195 |
| Abbe number | 31.9 | 31.8 | 32.0 | 0.2 | 24.7 |
| Energy at which absorption first reaches 1 per µm (eV) | 5.643 | 5.616 | 5.645 | 0.026 | 4.867 |
| Absorption 0.5 eV above the least direct gap (1/µm) | 24.50 | 27.26 | 24.53 | 2.76 | 21.19 |
| Absorption 1 eV above the least direct gap (1/µm) | 62.50 | 60.93 | 62.64 | 1.57 | 54.57 |
| Reflectance at 589 nm (%) | 8.49 | 8.52 | 8.48 | 0.03 | 9.47 |

The error bar of HSE06's gaps is the 0.0036 eV between its two meshes, and covers the mesh alone.

#### Limits

The least gap is 0.09 eV under the least direct one, and absorption between the two, which needs a phonon, is left out.

The shift rests on HSE06. Another hybrid can give another gap, which the error bars don't cover.

The exciton's radius is too small for the hydrogen model, so its binding is only a rough size.

Local fields differ between the axes, so they can change the birefringence by far more than its error bar here. A self-consistent response to a field includes them, and this spectrum doesn't.



Further known sources of error: the limited number of empty bands.

## Carrier masses of KLuBr4 (S1)

The bands are VASP's, in r²SCAN, with a Hubbard U where the polymorph has one.

The values are those of state S1, which stands for the polymorph.

### The bands

The cell, in Å, is the one relaxed in r²SCAN+rVV10, with 36 atoms. Tensors below are in its Cartesian frame, directions in square brackets are the nearest short multiples of its vectors, within 8°, and k-points are fractions of its reciprocal vectors.

```
    6.7333     0.0034     0.0033
    1.8660    12.7626    -0.0048
    1.6639     2.6466    13.9951
```

The density was found in r²SCAN without spin–orbit coupling, in VASP, with plane waves to 500 eV on a 4×2×2 mesh. rVV10, which serves the forces, is left out.

VASP printed these iterations, with the energy, its change and the residuals:

```
       N       E                     dE             d eps       ncg     rms          rms(c)
DAV:   1    -0.671796281852E+03   -0.67180E+03   -0.69586E+00  6885   0.120E+01    0.253E+00
DAV:   2    -0.671809184557E+03   -0.12903E-01   -0.74183E-01  9300   0.533E+00    0.149E+00
DAV:   3    -0.671813445307E+03   -0.42607E-02   -0.14029E-01  9060   0.196E+00    0.532E-01
DAV:   4    -0.671820500115E+03   -0.70548E-02   -0.47133E-02  8295   0.128E+00    0.317E-01
DAV:   5    -0.671822500963E+03   -0.20008E-02   -0.66685E-03  7215   0.107E+00    0.147E-01
DAV:   6    -0.671824029393E+03   -0.15284E-02   -0.88204E-03  8925   0.346E-01    0.610E-02
DAV:   7    -0.671824341674E+03   -0.31228E-03   -0.80943E-04  5550   0.111E-01    0.236E-02
DAV:   8    -0.671824445272E+03   -0.10360E-03   -0.69370E-05  4005   0.166E-01    0.113E-02
DAV:   9    -0.671824497027E+03   -0.51756E-04   -0.16218E-04  4575   0.553E-02    0.114E-02
DAV:  10    -0.671824501617E+03   -0.45894E-05   -0.51817E-05  3990   0.471E-02
   1 F= -.67182450E+03 E0= -.67182450E+03  d E =-.616061E-12
```

Transport needs the bands' slopes within a few kT of each edge, which a uniform mesh smooths over where a valley is narrow. So the levels were found on a 6×4×4 mesh. No band bends sharply enough near an edge to need a finer spacing there. The mesh has 52 distinct k-points. 36 valence and 20 conduction bands come within 1.2 eV of the edges, and BoltzTraP2 fitted each by a Fourier series that reaches 103 Å in real space. The density, the levels and the fit took 2724 s on 60 CPUs (Intel Xeon).

These are the levels in eV that VASP returned at those k-points, beginning with the nearest to either edge. V1 is the highest valence level and C1 the lowest conduction level.

| k | V3 | V2 | V1 | C1 | C2 | C3 |
| --- | --- | --- | --- | --- | --- | --- |
| (0.5, 0, 0) | −1.0213 | −0.9406 | −0.8812 | 3.9038 | 3.9397 | 3.9757 |
| (0, 0, 0) | −0.9015 | −0.9007 | −0.7891 | 4.2131 | 4.2393 | 4.2742 |
| (0, 0.25, 0.5) | −0.9157 | −0.9039 | −0.7911 | 4.1947 | 4.2499 | 4.2750 |
| (0.5, 0.25, 0) | −0.9838 | −0.9364 | −0.8724 | 3.9080 | 3.9330 | 3.9787 |
| (0.5, 0.25, −0.25) | −0.9787 | −0.9274 | −0.8791 | 3.9104 | 3.9466 | 3.9771 |
| (0, 0, 0.25) | −0.9174 | −0.8839 | −0.7942 | 4.2007 | 4.2518 | 4.2748 |
| (0, 0.25, −0.25) | −0.9192 | −0.8951 | −0.7951 | 4.2122 | 4.2498 | 4.2707 |
| (0, 0.25, 0.25) | −0.9136 | −0.8908 | −0.7959 | 4.2025 | 4.2460 | 4.2850 |
| (0.5, 0, 0.25) | −1.0205 | −0.9409 | −0.8857 | 3.9140 | 3.9390 | 3.9853 |
| (0, 0, 0.5) | −0.9250 | −0.8787 | −0.7984 | 4.1970 | 4.2537 | 4.2730 |
| (0.5, 0.5, 0.25) | −0.9565 | −0.9283 | −0.8697 | 3.9160 | 3.9416 | 3.9752 |
| (0, 0.5, 0.5) | −0.9465 | −0.8705 | −0.7999 | 4.2061 | 4.2283 | 4.2807 |
| (0.167, −0.25, 0.25) | −0.9438 | −0.9008 | −0.8001 | 4.1266 | 4.1480 | 4.1992 |
| (0.167, −0.25, 0.5) | −0.9527 | −0.9124 | −0.8002 | 4.1291 | 4.1552 | 4.1886 |
| (0, 0.25, 0) | −0.9148 | −0.8852 | −0.8005 | 4.2256 | 4.2416 | 4.2660 |
| (0.5, 0.5, 0) | −0.9698 | −0.9244 | −0.8654 | 3.9190 | 3.9201 | 3.9808 |
| (0.5, 0.5, 0.5) | −0.9548 | −0.9323 | −0.8742 | 3.9194 | 3.9631 | 3.9673 |
| (0.167, −0.25, 0) | −0.9428 | −0.8965 | −0.8041 | 4.1202 | 4.1450 | 4.2023 |
| (0.167, −0.25, −0.25) | −0.9506 | −0.9049 | −0.8045 | 4.1235 | 4.1488 | 4.1990 |
| (0, 0.5, 0.25) | −0.9357 | −0.8786 | −0.8054 | 4.2189 | 4.2404 | 4.2672 |
| (0.5, 0.25, 0.5) | −0.9787 | −0.9308 | −0.8853 | 3.9224 | 3.9473 | 3.9861 |
| (0.5, 0.25, 0.25) | −0.9867 | −0.9401 | −0.8778 | 3.9232 | 3.9307 | 3.9837 |
| (0.5, 0, 0.5) | −1.0177 | −0.9417 | −0.8921 | 3.9277 | 3.9372 | 3.9987 |
| (0, 0.5, 0) | −0.9195 | −0.8980 | −0.8110 | 4.2373 | 4.2480 | 4.2628 |
| (0.167, 0.5, 0.5) | −0.9429 | −0.8970 | −0.8138 | 4.1281 | 4.1613 | 4.1896 |
| (0.167, 0.5, −0.25) | −0.9151 | −0.9083 | −0.8146 | 4.1178 | 4.1666 | 4.1934 |
| (0.167, 0.5, 0.25) | −0.9431 | −0.8894 | −0.8155 | 4.1302 | 4.1429 | 4.2030 |
| (0.167, 0.5, 0) | −0.9216 | −0.8936 | −0.8167 | 4.1158 | 4.1541 | 4.2046 |
| (0.167, 0, −0.25) | −0.9303 | −0.9111 | −0.8293 | 4.1201 | 4.1446 | 4.1958 |
| (0.333, 0.5, 0) | −0.9621 | −0.9148 | −0.8344 | 3.9486 | 4.0031 | 4.0584 |
| (0.167, 0, 0) | −0.9358 | −0.9228 | −0.8323 | 4.1230 | 4.1286 | 4.2057 |
| (0.333, 0.5, 0.25) | −0.9561 | −0.9201 | −0.8353 | 3.9624 | 4.0027 | 4.0595 |
| (0.167, 0, 0.5) | −0.9337 | −0.9047 | −0.8366 | 4.1207 | 4.1520 | 4.1928 |
| (0.333, −0.25, 0) | −0.9671 | −0.9196 | −0.8433 | 3.9543 | 3.9913 | 4.0654 |
| (0.333, 0.25, 0) | −0.9562 | −0.9458 | −0.8530 | 3.9550 | 3.9942 | 4.0500 |
| (0.333, 0.5, −0.25) | −0.9527 | −0.9240 | −0.8387 | 3.9648 | 4.0041 | 4.0513 |
| (0.167, 0, 0.25) | −0.9324 | −0.9256 | −0.8395 | 4.1222 | 4.1359 | 4.2064 |
| (0.333, 0.5, 0.5) | −0.9427 | −0.9324 | −0.8396 | 3.9855 | 3.9983 | 4.0554 |
| (0.167, 0.25, −0.25) | −0.9276 | −0.9115 | −0.8399 | 4.1132 | 4.1610 | 4.1905 |
| (0.333, −0.25, 0.25) | −0.9599 | −0.9220 | −0.8434 | 3.9709 | 3.9916 | 4.0678 |
| (0.167, 0.25, 0) | −0.9295 | −0.9127 | −0.8439 | 4.1132 | 4.1420 | 4.2068 |
| (0.333, −0.25, −0.25) | −0.9723 | −0.9292 | −0.8442 | 3.9640 | 3.9994 | 4.0603 |
| (0.333, −0.25, 0.5) | −0.9624 | −0.9331 | −0.8443 | 3.9814 | 4.0040 | 4.0549 |
| (0.333, 0.25, 0.25) | −0.9690 | −0.9363 | −0.8678 | 3.9635 | 4.0069 | 4.0469 |
| (0.167, 0.25, 0.5) | −0.9367 | −0.9227 | −0.8497 | 4.1191 | 4.1573 | 4.1954 |
| (0.333, 0, 0) | −0.9894 | −0.9440 | −0.8619 | 3.9670 | 3.9759 | 4.0567 |
| (0.333, 0, −0.25) | −0.9891 | −0.9468 | −0.8596 | 3.9697 | 3.9870 | 4.0575 |
| (0.333, 0.25, −0.25) | −0.9624 | −0.9282 | −0.8560 | 3.9702 | 3.9910 | 4.0499 |
| (0.333, 0, 0.25) | −0.9818 | −0.9422 | −0.8739 | 3.9719 | 3.9940 | 4.0559 |
| (0.167, 0.25, 0.25) | −0.9470 | −0.9191 | −0.8552 | 4.1269 | 4.1308 | 4.2102 |
| (0.333, 0, 0.5) | −0.9803 | −0.9354 | −0.8732 | 3.9751 | 4.0120 | 4.0488 |
| (0.333, 0.25, 0.5) | −0.9648 | −0.9253 | −0.8720 | 3.9776 | 4.0076 | 4.0488 |

BoltzTraP2 returned −0.7871 eV for the valence band's top and 3.9039 eV for the conduction band's bottom. Their difference is a gap of 4.691 eV, against 4.669 eV in the run that relaxed the cell, which had rVV10 and other settings. A semilocal gap is too narrow, and a hybrid functional widens it by mixing in exact exchange. In separate runs in our DFT code, the dielectric-dependent hybrid of r²SCAN made this state's gap 2.355 eV wider than r²SCAN did, so for transport the two sides were moved that much further apart. That matters only for carriers that heat excites across it, and leaves the masses as they are.

A series can swing between its points, so 40 further k-points beside the edges were calculated and kept out of the fit:

| k | V1 calculated | V1 fitted | C1 calculated | C1 fitted |
| --- | --- | --- | --- | --- |
| (0.005, −0.018, −0.011) | −0.7891 | −0.7892 | 4.2130 | 4.2130 |
| (−0.026, −0.013, 0.028) | −0.7912 | −0.7914 | 4.2113 | 4.2101 |
| (−0.016, 0.048, −0.071) | −0.7899 | −0.7909 | 4.2105 | 4.2121 |
| (−0.068, 0.088, 0.057) | −0.7933 | −0.7956 | 4.1984 | 4.1961 |
| (0.005, −0.018, 0.239) | −0.7939 | −0.7942 | 4.2016 | 4.2020 |
| (−0.026, −0.013, 0.278) | −0.7956 | −0.7960 | 4.1996 | 4.1969 |
| (−0.016, 0.048, 0.179) | −0.7913 | −0.7918 | 4.2035 | 4.2030 |
| (−0.068, 0.088, 0.307) | −0.7946 | −0.7962 | 4.1884 | 4.1832 |
| (0.005, 0.232, 0.239) | −0.7971 | −0.7965 | 4.2021 | 4.2025 |
| (−0.026, 0.237, 0.278) | −0.7900 | −0.7912 | 4.1997 | 4.1975 |
| (−0.016, 0.298, 0.179) | −0.7969 | −0.7981 | 4.2124 | 4.2125 |
| (−0.068, 0.338, 0.307) | −0.7909 | −0.7940 | 4.1949 | 4.1907 |
| (0.005, 0.232, 0.489) | −0.7923 | −0.7921 | 4.1937 | 4.1937 |
| (−0.026, 0.237, −0.472) | −0.7869 | −0.7879 | 4.1962 | 4.1952 |
| (−0.016, 0.298, 0.429) | −0.7894 | −0.7908 | 4.1965 | 4.1962 |
| (−0.068, 0.338, −0.443) | −0.7886 | −0.7900 | 4.1934 | 4.1922 |
| (0.005, 0.232, −0.261) | −0.7952 | −0.7953 | 4.2103 | 4.2099 |
| (−0.026, 0.237, −0.222) | −0.7911 | −0.7927 | 4.2134 | 4.2134 |
| (−0.016, 0.298, −0.321) | −0.7921 | −0.7925 | 4.2073 | 4.2085 |
| (−0.068, 0.338, −0.193) | −0.7949 | −0.7955 | 4.2065 | 4.2068 |
| (−0.495, −0.018, −0.011) | −0.8812 | −0.8811 | 3.9040 | 3.9040 |
| (0.474, −0.013, 0.028) | −0.8809 | −0.8807 | 3.9056 | 3.9055 |
| (0.484, 0.048, −0.071) | −0.8801 | −0.8805 | 3.9050 | 3.9049 |
| (0.432, 0.088, 0.057) | −0.8774 | −0.8770 | 3.9209 | 3.9173 |
| (−0.495, −0.018, 0.239) | −0.8847 | −0.8850 | 3.9124 | 3.9126 |
| (0.474, −0.013, 0.278) | −0.8888 | −0.8872 | 3.9198 | 3.9176 |
| (0.484, 0.048, 0.179) | −0.8847 | −0.8838 | 3.9129 | 3.9124 |
| (0.432, 0.088, 0.307) | −0.8894 | −0.8879 | 3.9282 | 3.9289 |
| (−0.495, 0.232, −0.011) | −0.8734 | −0.8733 | 3.9064 | 3.9069 |
| (0.474, 0.237, 0.028) | −0.8723 | −0.8725 | 3.9145 | 3.9106 |
| (0.484, 0.298, −0.071) | −0.8702 | −0.8706 | 3.9113 | 3.9101 |
| (0.432, 0.338, 0.057) | −0.8620 | −0.8628 | 3.9176 | 3.9178 |
| (−0.495, 0.232, −0.261) | −0.8806 | −0.8802 | 3.9108 | 3.9108 |
| (0.474, 0.237, −0.222) | −0.8762 | −0.8779 | 3.9123 | 3.9113 |
| (0.484, 0.298, −0.321) | −0.8790 | −0.8795 | 3.9152 | 3.9148 |
| (0.432, 0.338, −0.193) | −0.8644 | −0.8664 | 3.9283 | 3.9219 |
| (−0.495, 0.482, 0.239) | −0.8692 | −0.8693 | 3.9175 | 3.9167 |
| (0.474, 0.487, 0.278) | −0.8689 | −0.8690 | 3.9143 | 3.9163 |
| (0.484, −0.452, 0.179) | −0.8681 | −0.8675 | 3.9106 | 3.9142 |
| (0.432, −0.412, 0.307) | −0.8628 | −0.8622 | 3.9199 | 3.9217 |

Over all the bands, weighted by how near each level is to its edge, the root mean square miss is 3.5 meV. The series overshoots the calculated edges by 2 meV at most.

### Valleys and band edges

A valley is a minimum of a band's distance from the gap. Minima with a barrier of under 15 meV between them count as one valley, which is placed at a point of symmetry if it holds one, and its depth is that of its lowest point. These lie within 0.3 eV of their edge. Copies are those that symmetry makes, less any that are joined in that way, and more copies or bands hold more carriers at the same energy.

| Carriers | k | Depth (eV) | Copies | Bands |
| --- | --- | --- | --- | --- |
| holes | (0, 0, 0) | 0.000 | 1 | 1 |
| holes | (0, 0.5, 0.5) | 0.083 | 1 | 1 |
| holes | (0, 0, 0) | 0.114 | 1 | 1 |
| holes | (0, 0, 0.5) | 0.141 | 1 | 1 |
| holes | (0, 0.5, 0) | 0.177 | 1 | 1 |
| holes | (0, 0, 0) | 0.201 | 1 | 1 |
| holes | (0, 0.5, 0) | 0.252 | 1 | 1 |
| holes | (0, 0.5, 0.5) | 0.266 | 1 | 2 |
| electrons | (0.5, 0, 0) | 0.000 | 1 | 1 |
| electrons | (0.5, 0.5, 0) | 0.016 | 1 | 1 |
| electrons | (0.5, 0.5, 0.5) | 0.063 | 1 | 1 |
| electrons | (0.5, 0.5, 0.5) | 0.105 | 1 | 1 |
| electrons | (0.5, 0.5, 0) | 0.118 | 1 | 1 |
| electrons | (0.5, 0, 0.5) | 0.152 | 1 | 1 |

The highest valence band is 0.10 eV wide among the calculated points, and the lowest conduction band 0.33 eV.

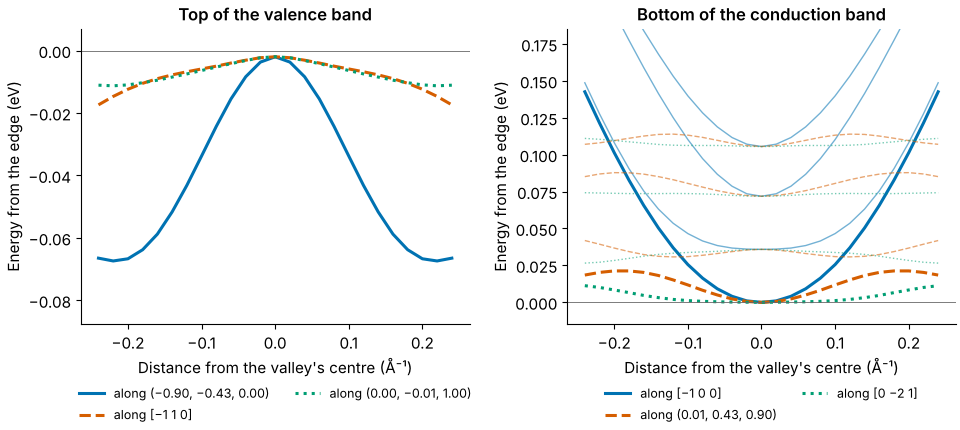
The interpolated bands of KLuBr4 (S1) near each edge, in r²SCAN, along the three principal axes of that side's conductivity. Thick lines are the band at the edge, and thin ones any of the next three that come into view. The two panels have their own scales.

The band at the holes' edge, in eV from that edge, through k = (0, 0, 0):

| Distance (Å⁻¹) | Along (−0.90, −0.43, 0.00) | Along [−1 1 0] | Along (0.00, −0.01, 1.00) |
| --- | --- | --- | --- |
| −0.24 | −0.0665 | −0.0174 | −0.0111 |
| −0.22 | −0.0674 | −0.0147 | −0.0113 |
| −0.20 | −0.0667 | −0.0124 | −0.0110 |
| −0.18 | −0.0638 | −0.0105 | −0.0103 |
| −0.16 | −0.0588 | −0.0090 | −0.0095 |
| −0.14 | −0.0517 | −0.0078 | −0.0085 |
| −0.12 | −0.0432 | −0.0068 | −0.0075 |
| −0.10 | −0.0338 | −0.0059 | −0.0064 |
| −0.08 | −0.0243 | −0.0050 | −0.0053 |
| −0.06 | −0.0155 | −0.0040 | −0.0042 |
| −0.04 | −0.0084 | −0.0031 | −0.0032 |
| −0.02 | −0.0037 | −0.0023 | −0.0023 |
| 0.00 | −0.0020 | −0.0020 | −0.0020 |
| 0.02 | −0.0037 | −0.0023 | −0.0023 |
| 0.04 | −0.0084 | −0.0031 | −0.0032 |
| 0.06 | −0.0155 | −0.0040 | −0.0042 |
| 0.08 | −0.0243 | −0.0050 | −0.0053 |
| 0.10 | −0.0338 | −0.0059 | −0.0064 |
| 0.12 | −0.0432 | −0.0068 | −0.0075 |
| 0.14 | −0.0517 | −0.0078 | −0.0085 |
| 0.16 | −0.0588 | −0.0090 | −0.0095 |
| 0.18 | −0.0638 | −0.0105 | −0.0103 |
| 0.20 | −0.0667 | −0.0124 | −0.0110 |
| 0.22 | −0.0674 | −0.0147 | −0.0113 |
| 0.24 | −0.0665 | −0.0174 | −0.0111 |

Its rise is its mean move away from the gap at ±0.04 Å⁻¹, and a parabola has m/mₑ = 3.81 eV Å² × k² over that rise. These masses are the fitted series' at this one point, and the next section's average over all the warm carriers. A rise that is smaller than the fit's miss of 3.5 meV gives only a rough one.

| Along | Rise (meV) | Mass (mₑ) |
| --- | --- | --- |
| (−0.90, −0.43, 0.00) | 6.40 | 0.95 |
| [−1 1 0] | 1.10 | 5.5 |
| (0.00, −0.01, 1.00) | 1.20 | 5.1 |

The band at the electrons' edge, in eV from that edge, through k = (0.5, 0, 0):

| Distance (Å⁻¹) | Along [−1 0 0] | Along (0.01, 0.43, 0.90) | Along [0 −2 1] |
| --- | --- | --- | --- |
| −0.24 | 0.1426 | 0.0184 | 0.0112 |
| −0.22 | 0.1214 | 0.0202 | 0.0100 |
| −0.20 | 0.1013 | 0.0212 | 0.0083 |
| −0.18 | 0.0827 | 0.0212 | 0.0065 |
| −0.16 | 0.0656 | 0.0202 | 0.0046 |
| −0.14 | 0.0503 | 0.0181 | 0.0031 |
| −0.12 | 0.0369 | 0.0151 | 0.0019 |
| −0.10 | 0.0255 | 0.0117 | 0.0011 |
| −0.08 | 0.0163 | 0.0081 | 0.0006 |
| −0.06 | 0.0091 | 0.0049 | 0.0003 |
| −0.04 | 0.0040 | 0.0022 | 0.0001 |
| −0.02 | 0.0009 | 0.0005 | 0.0000 |
| 0.00 | −0.0001 | −0.0001 | −0.0001 |
| 0.02 | 0.0009 | 0.0005 | 0.0000 |
| 0.04 | 0.0040 | 0.0022 | 0.0001 |
| 0.06 | 0.0091 | 0.0049 | 0.0003 |
| 0.08 | 0.0163 | 0.0081 | 0.0006 |
| 0.10 | 0.0255 | 0.0117 | 0.0011 |
| 0.12 | 0.0369 | 0.0151 | 0.0019 |
| 0.14 | 0.0503 | 0.0181 | 0.0031 |
| 0.16 | 0.0656 | 0.0202 | 0.0046 |
| 0.18 | 0.0827 | 0.0212 | 0.0065 |
| 0.20 | 0.1013 | 0.0212 | 0.0083 |
| 0.22 | 0.1214 | 0.0202 | 0.0100 |
| 0.24 | 0.1426 | 0.0184 | 0.0112 |

Its rises and masses are found in the same way. A rise that is smaller than the fit's miss gives only a rough mass.

| Along | Rise (meV) | Mass (mₑ) |
| --- | --- | --- |
| [−1 0 0] | 4.10 | 1.5 |
| (0.01, 0.43, 0.90) | 2.30 | 2.7 |
| [0 −2 1] | 0.20 | flat |

### Effective masses

The mass that counts for conduction averages over every valley and band that the carriers occupy. With one time τ between collisions, σ = ne²τ/m, so the calculated σ/τ and n give the tensor 1/m without any knowledge of τ.

For holes at 300 K, BoltzTraP2 returned these densities and conductivities, with σ/τ in 10¹⁶ S/(m s):

| Fermi level into the band (eV) | Holes per cm³ | xx | xy | xz | yy | yz | zz |
| --- | --- | --- | --- | --- | --- | --- | --- |
| −0.270 | 1.22×10¹⁶ | 0.0071 | 0.0020 | 0.0000 | 0.0038 | 0.0000 | 0.0003 |
| −0.250 | 2.65×10¹⁶ | 0.0154 | 0.0043 | 0.0001 | 0.0083 | 0.0001 | 0.0007 |
| −0.230 | 5.75×10¹⁶ | 0.0333 | 0.0094 | 0.0001 | 0.0181 | 0.0001 | 0.0016 |
| −0.210 | 1.25×10¹⁷ | 0.0722 | 0.0204 | 0.0003 | 0.0391 | 0.0002 | 0.0035 |
| −0.190 | 2.70×10¹⁷ | 0.1565 | 0.0441 | 0.0006 | 0.0848 | 0.0005 | 0.0076 |
| −0.170 | 5.85×10¹⁷ | 0.3390 | 0.0956 | 0.0013 | 0.1838 | 0.0012 | 0.0164 |
| −0.150 | 1.27×10¹⁸ | 0.7341 | 0.2070 | 0.0027 | 0.3979 | 0.0025 | 0.0354 |
| −0.130 | 2.74×10¹⁸ | 1.5872 | 0.4475 | 0.0058 | 0.8606 | 0.0054 | 0.0767 |
| −0.110 | 5.93×10¹⁸ | 3.4217 | 0.9642 | 0.0125 | 1.8558 | 0.0115 | 0.1654 |
| −0.090 | 1.28×10¹⁹ | 7.3305 | 2.0629 | 0.0263 | 3.9787 | 0.0245 | 0.3548 |
| −0.070 | 2.72×10¹⁹ | 15.4985 | 4.3495 | 0.0539 | 8.4249 | 0.0511 | 0.7523 |
| −0.050 | 5.71×10¹⁹ | 31.8922 | 8.8998 | 0.1033 | 17.3931 | 0.1011 | 1.5594 |

Between those rows, the 1.0×10¹⁷ holes per cm³ of a net doping of 10¹⁷ have this σ/τ, in the same unit:

```
    0.057949     0.016348     0.000214
    0.016348     0.031410     0.000198
    0.000214     0.000198     0.002794
```

Dividing by ne²/mₑ = 0.2818, also in that unit, gives 1/m in 1/mₑ:

```
    0.20564     0.05801     0.00076
    0.05801     0.11147     0.00070
    0.00076     0.00070     0.00992
```

Its principal masses are 4.3 along (0.90, 0.43, 0.00), 12 along [−1 1 0] and over 30 along (0.00, −0.01, 1.00). The conductivity mass of grains side by side is their harmonic mean, 9.17 mₑ. The Fermi level lies 0.216 eV from the edge, inside the gap, where one parabolic band of free electrons would hold 5.97×10¹⁵ per cm³. The density-of-states mass is therefore (1.00×10¹⁷/5.97×10¹⁵)^(2/3) = 6.55 mₑ.

With four different tenths of the k-points left out of the fit, though never the two at the edges, the conductivity mass is 9.617, 9.372, 9.257 and 9.187. Its largest change, 0.44 mₑ, is taken as the error from the sampling.

For electrons at 300 K, BoltzTraP2 returned these densities and conductivities, with σ/τ in 10¹⁶ S/(m s):

| Fermi level into the band (eV) | Electrons per cm³ | xx | xy | xz | yy | yz | zz |
| --- | --- | --- | --- | --- | --- | --- | --- |
| −0.260 | 1.45×10¹⁶ | 0.0251 | −0.0003 | −0.0002 | 0.0007 | 0.0007 | 0.0019 |
| −0.240 | 3.15×10¹⁶ | 0.0545 | −0.0007 | −0.0004 | 0.0016 | 0.0015 | 0.0041 |
| −0.220 | 6.83×10¹⁶ | 0.1182 | −0.0014 | −0.0008 | 0.0035 | 0.0033 | 0.0088 |
| −0.200 | 1.48×10¹⁷ | 0.2562 | −0.0031 | −0.0017 | 0.0075 | 0.0071 | 0.0190 |
| −0.180 | 3.21×10¹⁷ | 0.5554 | −0.0066 | −0.0036 | 0.0163 | 0.0153 | 0.0412 |
| −0.160 | 6.96×10¹⁷ | 1.2035 | −0.0144 | −0.0077 | 0.0352 | 0.0332 | 0.0893 |
| −0.140 | 1.51×10¹⁸ | 2.6066 | −0.0311 | −0.0168 | 0.0762 | 0.0718 | 0.1933 |
| −0.120 | 3.26×10¹⁸ | 5.6395 | −0.0671 | −0.0363 | 0.1646 | 0.1551 | 0.4175 |
| −0.100 | 7.03×10¹⁸ | 12.1746 | −0.1443 | −0.0781 | 0.3541 | 0.3333 | 0.8980 |
| −0.080 | 1.51×10¹⁹ | 26.1609 | −0.3073 | −0.1672 | 0.7551 | 0.7098 | 1.9139 |
| −0.060 | 3.21×10¹⁹ | 55.6711 | −0.6414 | −0.3525 | 1.5810 | 1.4820 | 4.0039 |
| −0.040 | 6.68×10¹⁹ | 116.1830 | −1.2873 | −0.7218 | 3.1947 | 2.9761 | 8.0714 |

Between those rows, the 1.0×10¹⁷ electrons per cm³ of a net doping of 10¹⁷ have this σ/τ, in the same unit:

```
    0.172988    -0.002068    -0.001114
   -0.002068     0.005067     0.004775
   -0.001114     0.004775     0.012853
```

Dividing by ne²/mₑ = 0.2818, also in that unit, gives 1/m in 1/mₑ:

```
    0.61388    -0.00734    -0.00395
   -0.00734     0.01798     0.01695
   -0.00395     0.01695     0.04561
```

Its principal masses are 1.6 along [1 0 0], 19 along (0.01, 0.43, 0.90) and over 30 along [0 2 −1]. The conductivity mass of grains side by side is their harmonic mean, 4.43 mₑ. The Fermi level lies 0.210 eV from the edge, inside the gap, where one parabolic band of free electrons would hold 7.40×10¹⁵ per cm³. The density-of-states mass is therefore (1.00×10¹⁷/7.40×10¹⁵)^(2/3) = 5.67 mₑ.

With four different tenths of the k-points left out of the fit, though never the two at the edges, the conductivity mass is 4.436, 4.433, 4.458 and 4.438. Its largest change, 0.029 mₑ, is taken as the error from the sampling. BoltzTraP2's four fits and sums, for both carriers, took 18 s on 4 CPUs (AMD EPYC).

Hotter carriers reach further from the edge, where a band is no longer a parabola and other valleys begin:

| Carriers | T (K) | Lightest | Middle | Heaviest | Conductivity mass | Density-of-states mass |
| --- | --- | --- | --- | --- | --- | --- |
| holes | 300 | 4.29 | 11.9 | over 30 | 9.17 | 6.55 |
| holes | 600 | 9.41 | 20.7 | over 30 | 18.3 | 5.97 |
| holes | 900 | 16.5 | over 30 | over 30 | 29.0 | 5.96 |
| electrons | 300 | 1.63 | 18.7 | over 30 | 4.43 | 5.67 |
| electrons | 600 | 1.64 | over 30 | over 30 | 4.69 | 5.18 |
| electrons | 900 | 1.84 | over 30 | over 30 | 5.31 | 4.88 |

### The undoped crystal

A band holds carriers as N = 2(m kT/2πħ²)^(3/2) levels at its edge would, with m the density-of-states mass above. Heat then excites nᵢ = √(N_c N_v) exp(−E_g/2kT) of each kind. The gap is 4.691 + 2.355 = 7.046 eV, with the correction from the dielectric-dependent hybrid of r²SCAN, and is kept at its value for atoms at rest. Hybrids differ in how much exact exchange they mix in, and so in the gap. In the calculation of this polymorph's optics, HSE06 widens it by 5.454 − 4.670 = 0.784 eV. That would multiply nᵢ at 300 K by exp((2.355 − 0.784) eV/2kT), which is about 1.6×10¹³, and shows how uncertain nᵢ is.

| T (K) | N_c (per cm³) | N_v (per cm³) | E_g/2kT | nᵢ (per cm³) | Fermi level above the valence top (eV) |
| --- | --- | --- | --- | --- | --- |
| 300 | 3.39×10²⁰ | 4.20×10²⁰ | 136.28 | 2.47×10⁻³⁹ | 3.526 |
| 600 | 8.38×10²⁰ | 1.04×10²¹ | 68.14 | 2.38×10⁻⁹ | 3.529 |
| 900 | 1.41×10²¹ | 1.90×10²¹ | 45.43 | 30.6 | 3.535 |

### Limits

A mass's error bar is its largest change when a tenth of the k-points is left out of the fit. That covers the sampling alone, and not the functional or the model. Two of the electrons' bands meet within 0.1 eV of the edge. The series rounds such a crossing, which can move the mass by more than its error bar. Spin–orbit coupling is left out of S1, though heavy elements make up much of a band edge in the run that relaxed the cell, so that side's mass is uncertain. No Boltzmann mobility is given for holes. The holes' conductivity mass is over 3 electron masses, so they would go only about an atomic spacing between collisions, and band transport doesn't describe them. No Boltzmann mobility is given for electrons. The electrons' conductivity mass is over 3 electron masses, so they would go only about an atomic spacing between collisions, and band transport doesn't describe them. Whether the crystal can be doped is a question for its defects.

## Thermoelectric transport in KLuBr4 (S1)

The bands are VASP's, in r²SCAN, with a Hubbard U where the polymorph has one.

The values are those of state S1, which stands for the polymorph. The bands, and any rates of scattering, are those of the calculation of the carriers.

### From the bands alone

The Seebeck coefficient S is the mean entropy that a carrier takes with it, over its charge. It depends on how the time between collisions changes with energy, and not on its size, so with few carriers, all of one kind, the bands nearly settle it. Rigid bands are filled to each doping. Two simple models show how much it hangs on the scattering: one time for all carriers, and a rate in proportion to the density of states, as sound waves give. σ/τ is the conductivity for each second of that one time. A mean S is tr(σS)/tr σ, in which each direction counts by its conductivity, so off-diagonal terms can put it outside the three entries shown. The second model's rate can turn the sign of S, which is that model's doing and no prediction. Where heat excites about as many carriers as the doping gives, electrons and holes cancel in S, which then hangs on the gap and on the ratio of their times.

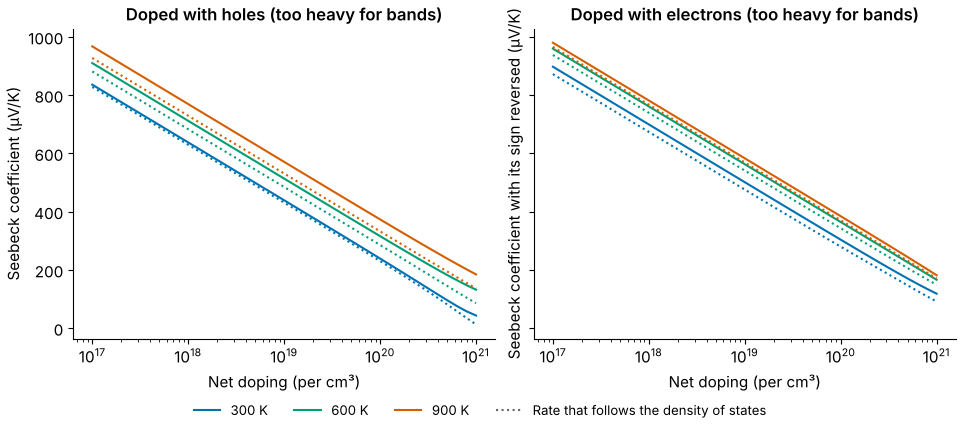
The Seebeck coefficient of KLuBr4 (S1) from its bands alone, for grains side by side. Solid lines give every carrier the same time between collisions, and dotted ones a rate of scattering in proportion to the density of states. Where the carriers are too heavy for bands, the values are only formal.

With holes, which are too heavy for band transport, so that these are formal values, BoltzTraP2's sums give the following, with S in μV/K:

| T (K) | Net doping per cm³ | Fermi level into the band (eV) | S xx | S yy | S zz | Mean S | Mean S in the second model | σ/τ (S/(m s)) |
| --- | --- | --- | --- | --- | --- | --- | --- | --- |
| 300 | 10¹⁷ | −0.216 | +834 | +845 | +889 | +836 | +828 | 3.07×10¹⁴ |
| 300 | 3×10¹⁷ | −0.187 | +739 | +751 | +795 | +741 | +733 | 9.21×10¹⁴ |
| 300 | 10¹⁸ | −0.156 | +635 | +647 | +692 | +638 | +630 | 3.07×10¹⁵ |
| 300 | 3×10¹⁸ | −0.128 | +541 | +552 | +597 | +543 | +535 | 9.20×10¹⁵ |
| 300 | 10¹⁹ | −0.096 | +437 | +448 | +494 | +439 | +431 | 3.05×10¹⁶ |
| 300 | 3×10¹⁹ | −0.067 | +341 | +353 | +401 | +344 | +336 | 9.05×10¹⁶ |
| 300 | 10²⁰ | −0.034 | +236 | +248 | +303 | +239 | +231 | 2.89×10¹⁷ |
| 300 | 3×10²⁰ | 0.000 | +137 | +151 | +223 | +141 | +131 | 7.63×10¹⁷ |
| 300 | 10²¹ | +0.053 | +35 | +52 | +146 | +43 | +13 | 1.52×10¹⁸ |
| 600 | 10¹⁷ | −0.478 | +901 | +921 | +1008 | +910 | +881 | 1.54×10¹⁴ |
| 600 | 3×10¹⁷ | −0.421 | +806 | +826 | +914 | +816 | +787 | 4.63×10¹⁴ |
| 600 | 10¹⁸ | −0.359 | +703 | +722 | +810 | +712 | +683 | 1.54×10¹⁵ |
| 600 | 3×10¹⁸ | −0.302 | +608 | +628 | +716 | +617 | +588 | 4.63×10¹⁵ |
| 600 | 10¹⁹ | −0.240 | +504 | +524 | +612 | +514 | +485 | 1.54×10¹⁶ |
| 600 | 3×10¹⁹ | −0.183 | +410 | +430 | +518 | +419 | +390 | 4.58×10¹⁶ |
| 600 | 10²⁰ | −0.119 | +306 | +327 | +415 | +316 | +286 | 1.49×10¹⁷ |
| 600 | 3×10²⁰ | −0.058 | +213 | +234 | +323 | +224 | +190 | 4.13×10¹⁷ |
| 600 | 10²¹ | +0.018 | +117 | +142 | +228 | +132 | +86 | 1.08×10¹⁸ |
| 900 | 10¹⁷ | −0.764 | +953 | +974 | +1059 | +967 | +928 | 9.71×10¹³ |
| 900 | 3×10¹⁷ | −0.679 | +858 | +880 | +965 | +873 | +833 | 2.91×10¹⁴ |
| 900 | 10¹⁸ | −0.585 | +755 | +776 | +862 | +769 | +729 | 9.71×10¹⁴ |
| 900 | 3×10¹⁸ | −0.500 | +660 | +681 | +767 | +675 | +635 | 2.91×10¹⁵ |
| 900 | 10¹⁹ | −0.407 | +556 | +578 | +663 | +571 | +531 | 9.69×10¹⁵ |
| 900 | 3×10¹⁹ | −0.321 | +462 | +483 | +569 | +477 | +436 | 2.89×10¹⁶ |
| 900 | 10²⁰ | −0.227 | +358 | +380 | +465 | +373 | +333 | 9.50×10¹⁶ |
| 900 | 3×10²⁰ | −0.139 | +265 | +287 | +372 | +281 | +238 | 2.73×10¹⁷ |
| 900 | 10²¹ | −0.035 | +167 | +189 | +270 | +185 | +137 | 7.91×10¹⁷ |

With four different tenths of the k-points left out of the fit, the mean S at 300 K and 10¹⁹ holes per cm³ is +439.2, +439.6, +438.9 and +438.7.

With electrons, which are too heavy for band transport, so that these are formal values, BoltzTraP2's sums give the following, with S in μV/K:

| T (K) | Net doping per cm³ | Fermi level into the band (eV) | S xx | S yy | S zz | Mean S | Mean S in the second model | σ/τ (S/(m s)) |
| --- | --- | --- | --- | --- | --- | --- | --- | --- |
| 300 | 10¹⁷ | −0.210 | −906 | −840 | −820 | −898 | −872 | 6.36×10¹⁴ |
| 300 | 3×10¹⁷ | −0.182 | −812 | −746 | −725 | −803 | −778 | 1.91×10¹⁵ |
| 300 | 10¹⁸ | −0.151 | −708 | −642 | −622 | −699 | −674 | 6.37×10¹⁵ |
| 300 | 3×10¹⁸ | −0.122 | −613 | −547 | −527 | −605 | −579 | 1.91×10¹⁶ |
| 300 | 10¹⁹ | −0.091 | −510 | −444 | −423 | −501 | −476 | 6.36×10¹⁶ |
| 300 | 3×10¹⁹ | −0.062 | −415 | −350 | −328 | −407 | −382 | 1.91×10¹⁷ |
| 300 | 10²⁰ | −0.029 | −312 | −249 | −224 | −304 | −280 | 6.35×10¹⁷ |
| 300 | 3×10²⁰ | +0.006 | −218 | −163 | −129 | −212 | −189 | 1.90×10¹⁸ |
| 300 | 10²¹ | +0.060 | −122 | −79 | −32 | −118 | −91 | 6.32×10¹⁸ |
| 600 | 10¹⁷ | −0.467 | −964 | −913 | −881 | −960 | −938 | 6.01×10¹⁴ |
| 600 | 3×10¹⁷ | −0.410 | −869 | −819 | −787 | −865 | −843 | 1.80×10¹⁵ |
| 600 | 10¹⁸ | −0.348 | −765 | −715 | −683 | −761 | −739 | 6.01×10¹⁵ |
| 600 | 3×10¹⁸ | −0.291 | −671 | −621 | −588 | −667 | −645 | 1.80×10¹⁶ |
| 600 | 10¹⁹ | −0.229 | −567 | −517 | −485 | −563 | −541 | 6.01×10¹⁶ |
| 600 | 3×10¹⁹ | −0.171 | −472 | −423 | −390 | −468 | −446 | 1.80×10¹⁷ |
| 600 | 10²⁰ | −0.107 | −368 | −319 | −286 | −364 | −343 | 6.00×10¹⁷ |
| 600 | 3×10²⁰ | −0.046 | −273 | −226 | −192 | −270 | −249 | 1.79×10¹⁸ |
| 600 | 10²¹ | +0.035 | −169 | −127 | −93 | −166 | −149 | 5.80×10¹⁸ |
| 900 | 10¹⁷ | −0.741 | −982 | −953 | −924 | −980 | −966 | 5.31×10¹⁴ |
| 900 | 3×10¹⁷ | −0.656 | −887 | −859 | −830 | −885 | −871 | 1.59×10¹⁵ |
| 900 | 10¹⁸ | −0.562 | −784 | −756 | −726 | −782 | −767 | 5.31×10¹⁵ |
| 900 | 3×10¹⁸ | −0.477 | −689 | −661 | −631 | −687 | −673 | 1.59×10¹⁶ |
| 900 | 10¹⁹ | −0.383 | −585 | −557 | −528 | −583 | −569 | 5.31×10¹⁶ |
| 900 | 3×10¹⁹ | −0.298 | −491 | −463 | −433 | −488 | −474 | 1.59×10¹⁷ |
| 900 | 10²⁰ | −0.203 | −386 | −359 | −330 | −384 | −370 | 5.28×10¹⁷ |
| 900 | 3×10²⁰ | −0.113 | −291 | −266 | −236 | −289 | −276 | 1.57×10¹⁸ |
| 900 | 10²¹ | −0.004 | −183 | −165 | −136 | −182 | −171 | 5.00×10¹⁸ |

With four different tenths of the k-points left out of the fit, the mean S at 300 K and 10¹⁹ electrons per cm³ is −501.2, −501.1, −502.4 and −502.0.

### Limits

The error bar on a Seebeck coefficient from the bands alone is its largest change when a tenth of the k-points is left out of the fit. That covers the sampling alone, and not the functional or the model. Two of the electrons' bands meet within 0.1 eV of the edge. The series rounds such a crossing, which can move the mass by more than its error bar. Spin–orbit coupling is left out of S1, though heavy elements make up much of a band edge in the run that relaxed the cell, so that side's mass is uncertain. No power factor is given for holes. The holes' conductivity mass is over 3 electron masses, so they would go only about an atomic spacing between collisions, and band transport doesn't describe them. No power factor is given for electrons. The electrons' conductivity mass is over 3 electron masses, so they would go only about an atomic spacing between collisions, and band transport doesn't describe them. The holes are so heavy that they may hop, and the Seebeck coefficient of a band then doesn't apply. The electrons are so heavy that they may hop, and the Seebeck coefficient of a band then doesn't apply. The bands are taken as rigid, and as they are at 0 K. Whether the crystal can be doped so far, or survives these temperatures, isn't decided here.
